# Simulated properties of DyZnBi2Cl11, polymorph F1

The nominal charges in DyZnBi2Cl11 are Dy +3, Zn +2, Bi +3 and Cl -1. A structure search gave the polymorphs and their orderings their names. “The learned potential” is the interatomic potential of that search. Our DFT code, like VASP, is a plane-wave DFT code. These logs supplement a report on the compound, whose other calculations supply the inputs that aren't derived here.

F1-39, an ordering of polymorph F1, as relaxed in r²SCAN+rVV10 with no U, in fractional coordinates:
P1; a 3.854, b 20.422, c 20.921, α 107.9, β 90.0, γ 90.0
Dy 0.102 0.006 0.155
Dy 0.603 0.893 0.290
Dy 0.602 0.640 0.536
Dy 0.103 0.505 0.649
Zn 0.090 0.858 0.810
Zn 0.083 0.966 0.693
Zn 0.096 0.635 0.041
Zn 0.093 0.747 0.925
Bi 0.079 0.108 0.568
Bi 0.610 0.238 0.424
Bi 0.102 0.753 0.399
Bi 0.603 0.394 0.788
Bi 0.102 0.384 0.300
Bi 0.608 0.508 0.155
Bi 0.099 0.256 0.903
Bi 0.605 0.146 0.044
Cl 0.103 0.790 0.277
Cl 0.104 0.356 0.414
Cl 0.605 0.122 0.454
Cl 0.603 0.429 0.575
Cl 0.102 0.883 0.190
Cl 0.603 0.109 0.167
Cl 0.104 0.969 0.364
Cl 0.595 0.196 0.635
Cl 0.105 0.170 0.337
Cl 0.603 0.016 0.255
Cl 0.104 0.266 0.522
Cl 0.103 0.539 0.528
Cl 0.092 0.076 0.685
Cl 0.591 0.804 0.761
Cl 0.603 0.675 0.321
Cl 0.102 0.628 0.435
Cl 0.603 0.859 0.410
Cl 0.101 0.716 0.610
Cl 0.087 0.968 0.804
Cl 0.595 0.009 0.537
Cl 0.603 0.764 0.503
Cl 0.584 0.910 0.647
Cl 0.101 0.286 0.778
Cl 0.092 0.857 0.920
Cl 0.596 0.579 0.992
Cl 0.602 0.929 0.082
Cl 0.102 0.381 0.683
Cl 0.602 0.607 0.658
Cl 0.102 0.475 0.863
Cl 0.098 0.627 0.146
Cl 0.593 0.692 0.875
Cl 0.603 0.518 0.749
Cl 0.095 0.744 0.034
Cl 0.102 0.038 0.034
Cl 0.103 0.531 0.253
Cl 0.603 0.283 0.273
Cl 0.601 0.175 0.827
Cl 0.102 0.131 0.938
Cl 0.602 0.364 0.913
Cl 0.103 0.225 0.122
Cl 0.603 0.473 0.365
Cl 0.103 0.446 0.064
Cl 0.602 0.271 0.010
Cl 0.604 0.390 0.180
Dy has 8 Cl at 2.65–2.83 Å; Zn has 4 Cl at 2.27–2.31 Å; Bi has 5 to 8 Cl at 2.62–3.21 Å (uncounted ones from 3.17).
By those neighbours, the Dy polyhedra share edges and faces with one another and form chains; the Zn polyhedra share corners with one another and form chains; the Bi polyhedra share corners, edges and faces with one another and form chains. All the bonds between cations and anions together form chains and sheets.

F1-1, one ordering of polymorph F1, as relaxed in r²SCAN+rVV10 with no U, in fractional coordinates:
P1; a 3.852, b 20.425, c 20.860, α 71.9, β 90.0, γ 90.0
Dy 0.399 0.108 0.291
Dy 0.900 0.246 0.401
Dy 0.899 0.745 0.906
Dy 0.399 0.856 0.043
Zn 0.898 0.138 0.810
Zn 0.900 0.029 0.694
Zn 0.901 0.364 0.039
Zn 0.908 0.252 0.922
Bi 0.915 0.891 0.566
Bi 0.397 0.763 0.420
Bi 0.900 0.996 0.154
Bi 0.395 0.358 0.539
Bi 0.908 0.499 0.650
Bi 0.396 0.612 0.790
Bi 0.895 0.616 0.297
Bi 0.400 0.490 0.154
Cl 0.900 0.210 0.281
Cl 0.898 0.645 0.411
Cl 0.397 0.879 0.451
Cl 0.401 0.578 0.572
Cl 0.899 0.120 0.190
Cl 0.399 0.888 0.165
Cl 0.899 0.033 0.366
Cl 0.402 0.802 0.634
Cl 0.897 0.831 0.333
Cl 0.399 0.984 0.259
Cl 0.897 0.735 0.519
Cl 0.900 0.466 0.526
Cl 0.902 0.920 0.684
Cl 0.399 0.193 0.761
Cl 0.400 0.320 0.325
Cl 0.900 0.369 0.433
Cl 0.400 0.144 0.411
Cl 0.900 0.276 0.615
Cl 0.899 0.027 0.805
Cl 0.402 0.990 0.536
Cl 0.400 0.234 0.501
Cl 0.400 0.086 0.648
Cl 0.899 0.718 0.782
Cl 0.903 0.141 0.919
Cl 0.402 0.419 0.989
Cl 0.399 0.076 0.077
Cl 0.900 0.625 0.684
Cl 0.400 0.389 0.663
Cl 0.900 0.532 0.867
Cl 0.903 0.370 0.145
Cl 0.407 0.306 0.871
Cl 0.400 0.485 0.756
Cl 0.906 0.254 0.031
Cl 0.899 0.960 0.031
Cl 0.899 0.467 0.252
Cl 0.398 0.716 0.271
Cl 0.399 0.823 0.834
Cl 0.899 0.867 0.943
Cl 0.399 0.644 0.915
Cl 0.899 0.779 0.116
Cl 0.399 0.527 0.363
Cl 0.899 0.551 0.063
Cl 0.399 0.733 0.007
Cl 0.399 0.609 0.177
Dy has 8 Cl at 2.65–2.84 Å; Zn has 4 Cl at 2.26–2.31 Å; Bi has 5 to 8 Cl at 2.62–3.19 Å (uncounted ones from 3.15).
By those neighbours, the Dy polyhedra share edges and faces with one another and form chains; the Zn polyhedra share corners with one another and form chains; the Bi polyhedra share corners, edges and faces with one another and form chains. All the bonds between cations and anions together form chains and sheets.

A calculation below may use another cell or other axes, or relax the structure again.

## Magnetism of DyZnBi2Cl11, polymorph F1

These runs look for the magnetic ground state. They fix a Hubbard U, try several fillings of the open shells, and go on to compare spin orders where there are any to compare.

Starting structure, polymorph F1 (state F1-1), as r²SCAN+rVV10 relaxed it
atoms  volume (Å³ an atom)
60     25.995

Our DFT code, linear response in r²SCAN+U, polymorph F1, in a first state, with U in = Dy 4.0 eV, cell repeated 1×1×1
Crystal: 60 atoms, lattice volume = 1559.713 Å³
The response gave no U.

Mean energy of the shell's filled levels (eV), polymorph F1, and the U at which r²SCAN+U meets HSE06: U in + (HSE06 − at U in) / (at U in + 1 − at U in)
element  measured from                       HSE06   at U in  at U in + 1  U (eV)
Dy       the mean of the filled Cl p levels  -3.243  -3.477   -4.045       3.59

Our DFT code, linear response in r²SCAN+U, polymorph F1, in the lowest state of the search below, with U in = Dy 3.59 eV, cell repeated 1×1×1
Crystal: 60 atoms, lattice volume = 1559.713 Å³
Dy (atom 48 and its equivalents): n₀ = 9.0183, χ₀ = -0.0260 eV⁻¹, χ = -0.0254 eV⁻¹, U = 0.886 eV
Dy (atom 49 and its equivalents): n₀ = 9.0185, χ₀ = -0.0260 eV⁻¹, χ = -0.0254 eV⁻¹, U = 0.887 eV
Dy (atom 50 and its equivalents): n₀ = 9.0184, χ₀ = -0.0260 eV⁻¹, χ = -0.0255 eV⁻¹, U = 0.886 eV
Dy (atom 51 and its equivalents): n₀ = 9.0180, χ₀ = -0.0261 eV⁻¹, χ = -0.0255 eV⁻¹, U = 0.889 eV

Mean energy of the shell's filled levels (eV), polymorph F1, and the U at which r²SCAN+U meets HSE06: U in + (HSE06 − at U in) / (at U in + 1 − at U in)
element  measured from                       HSE06   at U in  at U in + 1  U (eV)
Dy       the mean of the filled Cl p levels  -3.238  -3.253   -3.798       3.56

U by element, polymorph F1. The U used comes from the state before the last search, as the mean over that element's sites, and the last column is how far it moves when recalculated in that search's lowest state
element  U used (eV)  from              change (eV)
Dy       3.59         matched to HSE06  -0.03

Occupation-matrix control in r²SCAN+U, polymorph F1, Dy with 9 electrons: 37 of 37 starts converged (its two orbital bases give 37 distinct high-spin fillings), and the lowest 10 are listed.

start                                                                 above lowest (eV an ion)  gap (eV)  moments (μB)
↑ x3 y3 z3 x(y2-z2) y(z2-x2) z(x2-y2) xyz, ↓ y(z2-x2) xyz             0.0000                    2.78      Dy |m| 4.99 to 4.99
↑ z3 xz2 yz2 z(x2-y2) xyz x(x2-3y2) y(3x2-y2), ↓ z3 xz2               0.0000                    2.78      Dy |m| 4.99 to 4.99
↑ z3 xz2 yz2 z(x2-y2) xyz x(x2-3y2) y(3x2-y2), ↓ z3 yz2               0.0000                    2.78      Dy |m| 4.99 to 4.99
↑ x3 y3 z3 x(y2-z2) y(z2-x2) z(x2-y2) xyz, ↓ x3 z(x2-y2)              0.0000                    2.78      Dy |m| 4.99 to 4.99
↑ x3 y3 z3 x(y2-z2) y(z2-x2) z(x2-y2) xyz, ↓ z(x2-y2) xyz             0.0157                    2.78      Dy |m| 4.99 to 4.99
↑ z3 xz2 yz2 z(x2-y2) xyz x(x2-3y2) y(3x2-y2), ↓ xz2 yz2              0.0175                    2.69      Dy |m| 4.99 to 4.99
↑ z3 xz2 yz2 z(x2-y2) xyz x(x2-3y2) y(3x2-y2), ↓ yz2 xyz              0.0209                    2.76      Dy |m| 4.99 to 4.99
↑ z3 xz2 yz2 z(x2-y2) xyz x(x2-3y2) y(3x2-y2), ↓ xz2 xyz              0.0210                    2.76      Dy |m| 4.99 to 4.99
↑ x3 y3 z3 x(y2-z2) y(z2-x2) z(x2-y2) xyz, ↓ x(y2-z2) y(z2-x2)        0.0335                    2.65      Dy |m| 4.99 to 5.00
↑ z3 xz2 yz2 z(x2-y2) xyz x(x2-3y2) y(3x2-y2), ↓ x(x2-3y2) y(3x2-y2)  0.0335                    2.67      Dy |m| 4.99 to 5.00

The routes to the ground state at that U, polymorph F1. Each is named for its start, which the run is free to leave. The fillings tried have the nominal charge's count of electrons, or one within an electron of it. Where none of them beat the state that the search began with, an element's lowest filling is that state's
route                          E (eV)         gap (eV)  moments (μB)
lowest of all                  -202830.75145  2.781     Dy +4.99,+4.99,+4.99,+4.99
each element's lowest filling  -202830.58052  2.626     Dy +5.00,+4.99,+4.99,+5.00
Our code's search              -202830.60911  2.653     Dy +4.99,+5.00,+4.99,+4.99
U-ramping                      not converged            none

Unlike fillings after relaxation of the cell and atoms in r²SCAN+U+D4, polymorph F1. The spin orders are calculated on filling 1
state      atoms  volume (Å³ an atom)  space group  E (eV)         gap (eV)  moments (μB)
filling 1  60     26.522               Pm           -202836.46789  2.755     Dy +4.99,+4.99,+4.99,+4.99
filling 2  60     26.517               P1           -202836.44484  2.759     Dy +4.99,+4.99,+4.99,+4.99

The primitive cell to which the supercells and wavevectors below refer, and its spins, polymorph F1
a =   3.8550   0.0010   0.0027  (Å; length 3.855)
b =  -0.0057  20.6068   0.1688  (Å; length 20.607)
c =  -0.0247  -6.5481  19.9787  (Å; length 21.024)
element  fractional position   moment (μB)
Dy       0.6015 0.8919 0.2895  +4.99
Dy       0.1019 0.7550 0.4007  +4.99
Dy       0.1012 0.2565 0.9065  +4.99
Dy       0.6012 0.1438 0.0416  +4.99

Collinear spin orders in r²SCAN+U, polymorph F1, with the occupation matrices held (which in tests changed such energies by up to about a third): the lowest 14 of 33, each against parallel spins in its own supercell (rows of the matrix on the primitive cell)
supercell    spins     above parallel (meV a primitive cell)  gap (eV)
100/020/001  uuuudddd  -0.022                                 2.75
100/011/002  uududdud  -0.021                                 2.76
100/010/001  uudd      -0.021                                 2.76
100/010/002  uuuddddu  -0.021                                 2.76
100/010/002  uuududdu  0.101                                  2.75
100/010/001  uuud      0.192                                  2.76
100/010/002  ududdudu  0.199                                  2.76
100/010/001  uddd      0.201                                  2.76
100/010/001  uudu      0.214                                  2.76
100/010/001  uduu      0.222                                  2.76
101/010/002  uudddudu  0.275                                  2.77
101/010/002  uuududdd  0.276                                  2.76
101/011/002  uuududdd  0.276                                  2.76
101/011/002  uuddudud  0.276                                  2.76

The order that is called the lowest from here on, polymorph F1
uudd in 100/010/001
It lies 0.001 meV a primitive cell above uuuudddd in 100/020/001, and is taken because a near-tie goes to the earlier supercell in a fixed list, and to parallel spins.

Heisenberg fit, E = −Σ J s·s′ over pairs of unit spins within 13.0 Å, polymorph F1: 33 orders, rms energy 0.305 meV, rms miss of an order that is left out 0.003 meV
pair   distance (Å)  pairs a cell  J (meV)         error (meV)
Dy–Dy  3.85–3.86     4             0.019           0.001
Dy–Dy  4.60–4.60     4             0.054           0.009
Dy–Dy  7.13–7.14     4             not determined
Dy–Dy  7.71–7.71     4             not determined
Dy–Dy  8.40–8.40     1             not determined
Dy–Dy  9.24–9.24     2             -0.001          0.000
Dy–Dy  10.50–10.51   4             not determined
Dy–Dy  11.40–11.40   2             not determined
Dy–Dy  11.56–11.57   4             not determined
Dy–Dy  12.19–12.19   1             -0.000          0.001
Dy–Dy  12.38–12.38   1             -0.000          0.001
Dy–Dy  12.71–12.72   6             0.000           0.000
Dy–Dy  12.79–12.79   2             0.000           0.000
Dy–Dy  12.96–12.96   2             -0.000          0.000

Our DFT code, HSE06, polymorph F1, the lowest order, run in supercell 100/010/002
Crystal: 120 atoms, lattice volume = 3182.680 Å³
Magnetization: 0.0000 μB (556.0000 up, 556.0000 down)
Absolute magnetization: 40.5076 μB (∫|ρ↑−ρ↓|, with the PAW one-centre terms)
E sigma→0 (E₀):  -405024.174668 eV

Our DFT code, HSE06, polymorph F1, a rival (uuuddddu in 100/010/002), run in supercell 100/010/002
Crystal: 120 atoms, lattice volume = 3182.680 Å³
Magnetization: 0.0000 μB (556.0000 up, 556.0000 down)
Absolute magnetization: 40.5076 μB (∫|ρ↑−ρ↓|, with the PAW one-centre terms)
E sigma→0 (E₀):  -405024.174666 eV

That rival above the lowest order, polymorph F1. It is the closest among the orders that fit one supercell with the lowest, kept their moments before the hybrid and differ from it in the fitted pairs' alignments. The hybrid's difference is rounded to a hundredth of a meV
functional  meV a primitive cell
r²SCAN+U    0.000
HSE06       0.000
other orders that lie below that rival in r²SCAN+U and weren't run in HSE06: 2, the nearest within 0.000 meV of the lowest

Classical Monte Carlo on the fitted couplings, without anisotropy, polymorph F1. Those that aren't determined keep the damped fit's own values. The order parameter m is the root of the spins' share in their strongest wavevector, and the other columns are the largest cell's. χ is from the net moment's mean square with nothing subtracted, so in a cell with a net moment it grows with the cell
T (K)   m, 224 spins  m, 1280 spins  m, 4320 spins  C (k_B a spin)  χ (μB/T a spin)  net moment / saturation  wavevector
0.0213  0.756         0.741          0.676          1.10            100              0.009                    0 0.333 0
0.0283  0.859         0.598          0.668          1.06            97               0.010                    0 0.333 0
0.0376  0.748         0.613          0.525          1.06            107              0.012                    0 0.333 0
0.0498  0.695         0.581          0.454          0.94            92.6             0.013                    0 0.333 0
0.0661  0.687         0.423          0.411          1.12            93.1             0.015                    0 0.167 0
0.0878  0.614         0.421          0.313          1.13            100              0.017                    0 0.167 0.167
0.117   0.599         0.393          0.275          1.02            90.6             0.019                    0 0.167 0
0.155   0.568         0.332          0.217          1.23            104              0.024                    0 0 0.167

Peaks in that Monte Carlo, polymorph F1
spins  peak of m's variance (K)  maximum of smoothed C (K)  its height (k_B a spin)
224    0.03                      0.166                      1.23
1280   0.03                      0.236                      1.17
4320   0.07                      0.22                       1.26
peak of m's variance for 8 sets of couplings drawn from the fit's errors, each cooled through half as many temperatures, 224 spins (K): 0.12, 0.1, 0.08, 0.13, 0.14, 0.12, 0.1, 0.17
their standard deviation (K): 0.03
m at the lowest temperature (0.0121 K), from the smallest cell to the largest: 0.766, 0.689, 0.696
the largest cell's strongest wavevector at the 25 temperatures below the peak: 0 0.333 0 at 22; 0 0.167 0 at 2; 0 0 0 at 1
its highest m there: 0.704

The lowest order after its own relaxation in r²SCAN+U+D4, polymorph F1
state         atoms  volume (Å³ an atom)  space group  E (eV)        gap (eV)  moments (μB)
lowest order  60     26.522               Pm           -202836.4679  2.757     Dy +4.99,+4.99,-4.99,-4.99



Our DFT code, the run with spin–orbit coupling, polymorph F1. Fully relativistic potentials give this energy a zero of its own.
r²SCAN+U gives a shell that isn't half full too little orbital moment, in an f shell by several times, so its orbital and total moments here are unreliable
Magnetization: |M| = 0.0033 μB,  M = (-0.0012, -0.0001, -0.0030) μB
E sigma→0 (E₀):  -202452.015333 eV
--- Hubbard shell moments (per corrected site; Tr N in electrons; μ in μ_B) ---
  shell 0 (Dy): Tr N=9.0135  μ_S=(+4.8761, -0.0028, +0.0001)  μ_L=(+0.8081, -0.0608, +0.0025)  μ=(+5.6843, -0.0636, +0.0026)
  shell 1 (Dy): Tr N=9.0128  μ_S=(+4.8764, +0.0027, -0.0029)  μ_L=(+0.7658, +0.0468, -0.0537)  μ=(+5.6422, +0.0496, -0.0567)
  shell 2 (Dy): Tr N=9.0172  μ_S=(-4.8726, +0.0000, +0.0000)  μ_L=(-0.7957, -0.0001, +0.0003)  μ=(-5.6682, -0.0001, +0.0003)
  shell 3 (Dy): Tr N=9.0078  μ_S=(-4.8822, -0.0000, -0.0001)  μ_L=(-0.8649, -0.0009, -0.0009)  μ=(-5.7471, -0.0009, -0.0010)

Our DFT code, high-frequency dielectric response in HSE06, polymorph F1
The run left the spins that it started with, so it sets no share of exact exchange, and the final method is HSE06+D4.

On the structure relaxed in HSE06+D4, polymorph F1 (60 atoms, P1, 26.073 Å³ an atom). The gaps are between the points of a coarse k-mesh, and so are upper limits
method and order          E (eV)         gap (eV)  net moment (μB)  moments (μB)
HSE06+D4, lowest order    -202525.44444  4.099     0.0              Dy +4.98,+4.98,-4.99,-4.98
HSE06+D4, parallel spins  -202525.44443  4.097     20.0             Dy +4.98,+4.98,+4.99,+4.98
the first row lies over a tenth of an eV below that relaxation's last step on the same k-mesh, so the structure was relaxed in an excited state, with one Dy at a lower spin, which the relaxation's moments below still show

The lowest order's own cell after that relaxation, and its moments over 0.3 μB, polymorph F1
a =   3.8568   0.0015   0.0031  (Å; length 3.857)
b =  -0.0026  20.4020   0.1267  (Å; length 20.402)
c =  -0.0234  -6.5227  19.8410  (Å; length 20.886)
element  fractional position   moment (μB)
Dy       0.6025 0.8922 0.2900  +3.00
Dy       0.1016 0.7545 0.4008  +4.98
Dy       0.1013 0.2573 0.9065  -4.99
Dy       0.6013 0.1442 0.0420  -4.99

### Limits

An order is the lowest only among the collinear ones that were tried, and on the one state of the open shells that they started from. Any temperature is for classical spins with fitted couplings. For an open f shell that isn't half filled, those leave out the shell's large anisotropy, and the temperature is no prediction.

## Thermal expansion and heat capacity of polymorph F1

The phonons here are calculated in the learned interatomic potential that was used for the structure search.

A harmonic crystal doesn't expand. A real one does because its frequencies change with strain, so that straining it can lower the phonons' free energy at the cost of some elastic energy. Two routes are taken. The first expands to first order about the static structure, which gives every direction. The second finds the least of the free energy over several volumes, which also gives the bulk modulus against temperature, but it keeps the static shape of the cell at each volume. Neither includes the change of frequency that the phonons' own amplitudes bring.

Polymorph F1 is an ensemble of orderings. The values are for ordering F1-39 (P1, 60 atoms) and ordering F1-1 (P1, 60 atoms), which stand for 59% and 41% of its weight at 300 K, each for itself and for any uncalculated orderings that are assigned to it. Its values are their averages with those weights, scaled to add up to one, at every temperature, and a spread is their weighted standard deviation. Each is a periodic ordering, so disorder within a crystal isn't included.

### Ordering F1-39

The ordering (P1, 60 atoms) was taken from DFT and relaxed again in the learned potential, since phonons need a structure at rest in the forces that are used. Its volume went from 26.113 to 26.101 Å³ per atom, a change of 0.0%, and the furthest that an atom moved within the cell was 0.328 Å. The conventional cell is then a = 3.880, b = 20.394 and c = 20.860 Å, with α = 108.4°, β = 90.1° and γ = 90.0°.

The force constants come from moving each of the 60 atoms of the primitive cell by ±0.02 Å along three axes, in a supercell of 300 atoms whose shortest repeat is 19.4 Å. On a mesh of 20×4×4 wave vectors, which avoids Γ, the frequencies reach 9.48 THz and average 4.67 THz. As interpolated, the lowest is imaginary, at 0.39i THz, and the 0.08% of the modes that are imaginary or under 0.1 THz are left out of every sum.

The mesh's modes are spread as follows, per atom of the crystal. Each mode is divided among the elements by their shares of its kinetic energy.

| Frequency (THz) | All | Cl | Bi | Dy | Zn |
| --- | --- | --- | --- | --- | --- |
| 0.00 to 0.32 | 0.0069 | 0.0023 | 0.0033 | 0.0007 | 0.0005 |
| 0.32 to 0.63 | 0.0301 | 0.0082 | 0.0168 | 0.0028 | 0.0023 |
| 0.63 to 0.95 | 0.0722 | 0.0200 | 0.0413 | 0.0060 | 0.0049 |
| 0.95 to 1.26 | 0.1336 | 0.0358 | 0.0781 | 0.0106 | 0.0091 |
| 1.26 to 1.58 | 0.1174 | 0.0332 | 0.0572 | 0.0139 | 0.0131 |
| 1.58 to 1.90 | 0.1276 | 0.0437 | 0.0334 | 0.0322 | 0.0183 |
| 1.90 to 2.21 | 0.1083 | 0.0542 | 0.0235 | 0.0107 | 0.0199 |
| 2.21 to 2.53 | 0.1133 | 0.0677 | 0.0243 | 0.0120 | 0.0093 |
| 2.53 to 2.84 | 0.1304 | 0.0808 | 0.0243 | 0.0146 | 0.0107 |
| 2.84 to 3.16 | 0.1366 | 0.0912 | 0.0218 | 0.0136 | 0.0100 |
| 3.16 to 3.48 | 0.1211 | 0.0871 | 0.0103 | 0.0139 | 0.0097 |
| 3.48 to 3.79 | 0.1212 | 0.0951 | 0.0066 | 0.0146 | 0.0049 |
| 3.79 to 4.11 | 0.1052 | 0.0910 | 0.0048 | 0.0035 | 0.0059 |
| 4.11 to 4.42 | 0.1473 | 0.1285 | 0.0052 | 0.0065 | 0.0071 |
| 4.42 to 4.74 | 0.1165 | 0.1053 | 0.0043 | 0.0051 | 0.0018 |
| 4.74 to 5.06 | 0.1153 | 0.1066 | 0.0040 | 0.0044 | 0.0003 |
| 5.06 to 5.37 | 0.1114 | 0.1027 | 0.0037 | 0.0048 | 0.0002 |
| 5.37 to 5.69 | 0.0926 | 0.0878 | 0.0026 | 0.0021 | 0.0001 |
| 5.69 to 6.00 | 0.0858 | 0.0810 | 0.0024 | 0.0018 | 0.0006 |
| 6.00 to 6.32 | 0.0952 | 0.0888 | 0.0015 | 0.0047 | 0.0001 |
| 6.32 to 6.64 | 0.1000 | 0.0935 | 0.0013 | 0.0049 | 0.0002 |
| 6.64 to 6.95 | 0.0717 | 0.0662 | 0.0017 | 0.0025 | 0.0012 |
| 6.95 to 7.27 | 0.1411 | 0.1259 | 0.0041 | 0.0029 | 0.0082 |
| 7.27 to 7.58 | 0.1348 | 0.1139 | 0.0035 | 0.0067 | 0.0107 |
| 7.58 to 7.90 | 0.1120 | 0.0915 | 0.0035 | 0.0020 | 0.0149 |
| 7.90 to 8.22 | 0.0982 | 0.0816 | 0.0040 | 0.0007 | 0.0119 |
| 8.22 to 8.53 | 0.1002 | 0.0871 | 0.0054 | 0.0008 | 0.0069 |
| 8.53 to 8.85 | 0.0840 | 0.0744 | 0.0052 | 0.0004 | 0.0040 |
| 8.85 to 9.16 | 0.0503 | 0.0409 | 0.0009 | 0.0001 | 0.0084 |
| 9.16 to 9.48 | 0.0178 | 0.0130 | 0.0001 | 0.0000 | 0.0046 |

#### Heat capacity and entropy

With x = hν/kT, a mode adds k·x²eˣ/(eˣ − 1)² to the heat capacity, k[x/(eˣ − 1) − ln(1 − e⁻ˣ)] to the entropy, and hν/2 + kT ln(1 − e⁻ˣ) to the free energy. These are averaged over the mesh, and given per atom. The mean square frequency is 27.70 THz², which corresponds to a Debye temperature of (h/k)·√(5⟨ν²⟩/3) = 326 K.

| T (K) | Free energy (meV) | Energy (meV) | Entropy (k) | Cv (k) | Cv (J/(g K)) |
| --- | --- | --- | --- | --- | --- |
| 0 | 28.98 | 28.98 | 0.0000 | 0.0000 | 0.0000 |
| 30 | 28.70 | 29.51 | 0.3157 | 0.5499 | 0.0662 |
| 40 | 28.34 | 30.10 | 0.5089 | 0.8047 | 0.0969 |
| 50 | 27.82 | 30.90 | 0.7151 | 1.0509 | 0.1265 |
| 75 | 25.71 | 33.76 | 1.2470 | 1.5862 | 0.1910 |
| 100 | 22.46 | 37.63 | 1.7603 | 1.9780 | 0.2382 |
| 125 | 18.15 | 42.20 | 2.2325 | 2.2468 | 0.2705 |
| 150 | 12.87 | 47.25 | 2.6594 | 2.4300 | 0.2926 |
| 200 | −0.22 | 58.24 | 3.3918 | 2.6477 | 0.3188 |
| 250 | −16.17 | 69.92 | 3.9963 | 2.7633 | 0.3327 |
| 300 | −34.52 | 81.98 | 4.5066 | 2.8307 | 0.3408 |
| 350 | −54.91 | 94.28 | 4.9463 | 2.8731 | 0.3459 |
| 400 | −77.07 | 106.72 | 5.3319 | 2.9013 | 0.3493 |
| 450 | −100.79 | 119.27 | 5.6749 | 2.9209 | 0.3517 |
| 500 | −125.92 | 131.89 | 5.9834 | 2.9352 | 0.3534 |
| 600 | −179.86 | 157.27 | 6.5204 | 2.9540 | 0.3557 |
| 700 | −238.06 | 182.78 | 6.9766 | 2.9654 | 0.3571 |
| 800 | −299.93 | 208.36 | 7.3731 | 2.9729 | 0.3580 |
| 900 | −365.01 | 234.01 | 7.7236 | 2.9780 | 0.3586 |
| 1000 | −432.94 | 259.69 | 8.0376 | 2.9817 | 0.3590 |

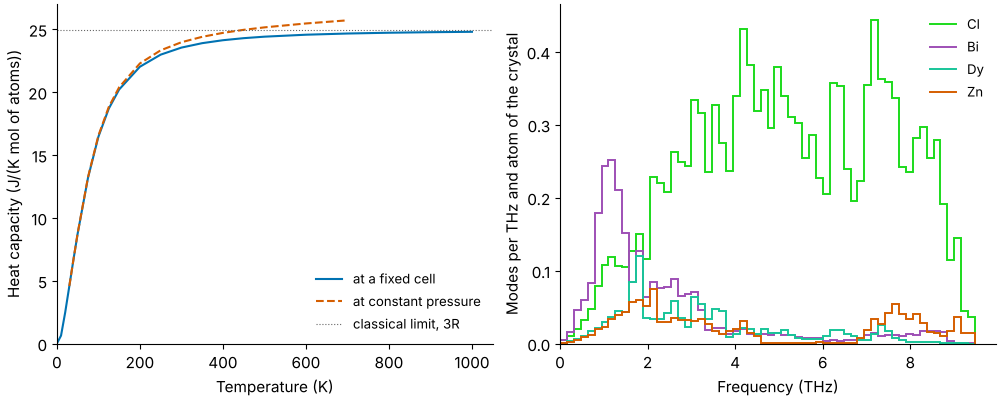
The lattice's heat capacity in ordering F1-39 (left), and the density of the phonons from which it comes, divided among the elements by their shares of each mode's kinetic energy (right). The curve at constant pressure ends before the strain from warming passes 1.7% in the mean or 3% in one direction.

#### Stiffness

The cell was strained by ±0.6% in each of the six Voigt directions, with shears as engineering strains, and its atoms were relaxed each time. x, y and z are the Cartesian axes in which the conventional cell's unit vectors are a = (1.000, 0.001, 0.000), b = (−0.001, 1.000, −0.001), c = (−0.002, −0.315, 0.949). Stresses are in GPa, and positive in tension.

| Strain | xx | yy | zz | yz | xz | xy | Energy (meV/atom) | Largest shift (Å) |
| --- | --- | --- | --- | --- | --- | --- | --- | --- |
| +xx | 0.309 | 0.055 | 0.055 | −0.004 | 0.000 | −0.001 | 0.154 | 0.027 |
| −xx | −0.321 | −0.057 | −0.058 | 0.003 | 0.000 | 0.002 | 0.156 | 0.031 |
| +yy | 0.055 | 0.164 | 0.102 | −0.073 | 0.001 | −0.001 | 0.081 | 0.039 |
| −yy | −0.057 | −0.175 | −0.111 | 0.078 | −0.001 | 0.001 | 0.087 | 0.036 |
| +zz | 0.055 | 0.104 | 0.110 | −0.021 | 0.002 | 0.000 | 0.054 | 0.031 |
| −zz | −0.059 | −0.110 | −0.119 | 0.020 | −0.002 | 0.000 | 0.060 | 0.029 |
| +yz | −0.004 | −0.078 | −0.022 | 0.095 | −0.001 | 0.001 | 0.048 | 0.021 |
| −yz | 0.003 | 0.073 | 0.019 | −0.093 | 0.001 | −0.001 | 0.046 | 0.022 |
| +xz | −0.001 | 0.000 | 0.000 | −0.001 | 0.058 | −0.034 | 0.031 | 0.018 |
| −xz | −0.001 | −0.002 | −0.003 | 0.001 | −0.058 | 0.034 | 0.031 | 0.017 |
| +xy | −0.002 | −0.002 | −0.001 | 0.000 | −0.034 | 0.073 | 0.038 | 0.024 |
| −xy | 0.001 | 0.000 | −0.001 | −0.001 | 0.034 | −0.074 | 0.038 | 0.025 |

Each column of the stiffness is the difference between two such stresses over 0.012. So C₁₁ = (0.309 − (−0.321))/0.012 = 52.5 GPa. Making the matrix symmetric and giving it the relaxed structure's symmetry changes no entry by more than 0.1 GPa.

| C (GPa) | xx | yy | zz | yz | xz | xy |
| --- | --- | --- | --- | --- | --- | --- |
| xx | 52.5 | 9.3 | 9.5 | −0.6 | 0.0 | −0.3 |
| yy | 9.3 | 28.2 | 17.8 | −12.6 | 0.2 | −0.2 |
| zz | 9.5 | 17.8 | 19.1 | −3.4 | 0.3 | 0.0 |
| yz | −0.6 | −12.6 | −3.4 | 15.6 | −0.2 | 0.1 |
| xz | 0.0 | 0.2 | 0.3 | −0.2 | 9.7 | −5.7 |
| xy | −0.3 | −0.2 | 0.0 | 0.1 | −5.7 | 12.2 |

Its least eigenvalue is 2.6 GPa, so it resists every strain. Its inverse is the compliance S, and one over the sum of S's upper left nine entries is the static bulk modulus under even pressure, 15.5 GPa.

#### Grüneisen parameters

The force constants were calculated again in each of the twelve strained cells. A mode with eigenvector e and angular frequency ω then has γᵢ = −⟨e|∂D/∂εᵢ|e⟩/(2ω²) = −∂ln ω/∂εᵢ, where D is the dynamical matrix, and its volume parameter is the mean of γ along x, y and z. The optical modes at Γ are these. Modes within 0.005 THz share their mean. No separate long-range electric term is added to the phonons, so the splitting of longitudinal from transverse optical modes is missing at Γ and rough near it.

| Mode | THz | Mostly | γ xx | γ yy | γ zz | γ volume |
| --- | --- | --- | --- | --- | --- | --- |
| 4 | 0.23 | Bi 41% | 0.78 | 3.41 | 10.64 | 4.94 |
| 5 | 0.49 | Cl 44% | 0.94 | 1.41 | 4.79 | 2.38 |
| 6 | 0.59 | Bi 41% | −0.25 | 1.46 | 2.67 | 1.29 |
| 7 | 0.65 | Bi 71% | −2.05 | 2.31 | 3.27 | 1.18 |
| 8 | 0.69 | Bi 52% | −0.10 | 0.28 | 1.11 | 0.43 |
| 9 | 0.71 | Bi 53% | −0.16 | 2.86 | 1.15 | 1.28 |
| 10 | 0.73 | Bi 44% | 1.16 | 2.21 | 3.78 | 2.38 |
| 11 | 0.74 | Cl 37% | 1.05 | 2.18 | 2.07 | 1.77 |
| 12 | 0.76 | Bi 46% | −0.45 | 1.46 | 1.01 | 0.67 |
| 13 | 0.78 | Bi 60% | −3.27 | 1.25 | 1.54 | −0.16 |
| 14 | 0.81 | Bi 63% | −4.27 | 0.45 | 0.86 | −0.99 |
| 15 | 0.84 | Bi 49% | −2.07 | 1.24 | 1.51 | 0.23 |
| 16 | 0.88 | Bi 50% | −3.19 | 0.70 | 0.70 | −0.60 |
| 17 | 0.89 | Bi 43% | −0.46 | 1.55 | 2.33 | 1.14 |
| 18 | 0.91 | Bi 48% | −0.32 | 2.06 | 2.08 | 1.27 |
| 19 | 0.93 | Bi 43% | 1.90 | 3.08 | 3.82 | 2.93 |
| 20 | 0.94 | Bi 52% | 0.67 | 2.98 | 3.53 | 2.39 |
| 21 | 1.04 | Bi 47% | 0.13 | 1.14 | 2.33 | 1.20 |
| 22 | 1.07 | Bi 45% | −0.31 | 1.78 | 1.88 | 1.12 |
| 23 | 1.12 | Bi 56% | −2.76 | −1.38 | −0.35 | −1.50 |
| 24 | 1.15 | Cl 39% | −0.11 | 0.62 | 1.62 | 0.71 |
| 25 | 1.20 | Cl 35% | 2.72 | 3.77 | 4.37 | 3.62 |
| 26 | 1.22 | Bi 53% | 0.31 | 1.19 | 2.01 | 1.17 |
| 27 | 1.27 | Bi 58% | 0.39 | 0.95 | 1.53 | 0.96 |
| 28 | 1.31 | Zn 49% | 0.53 | 0.33 | 1.54 | 0.80 |
| 29 | 1.32 | Cl 34% | 0.96 | 1.80 | 2.70 | 1.82 |
| 30 | 1.37 | Bi 51% | 0.42 | 1.52 | 1.96 | 1.30 |
| 31 | 1.41 | Bi 59% | 0.50 | 1.41 | 1.62 | 1.18 |
| 32 | 1.51 | Bi 34% | 0.05 | 0.86 | 1.15 | 0.69 |
| 33 | 1.53 | Cl 40% | 1.49 | 1.27 | 2.05 | 1.60 |
| 34 | 1.58 | Dy 45% | 1.46 | 1.29 | 0.90 | 1.22 |
| 35 | 1.61 | Cl 41% | 1.01 | 1.03 | 1.30 | 1.12 |
| 36 | 1.66 | Bi 45% | 0.39 | 2.92 | 1.88 | 1.73 |
| 37 | 1.72 | Dy 45% | 0.05 | 0.10 | 0.43 | 0.20 |
| 38 | 1.77 | Dy 37% | 0.57 | 0.74 | 0.53 | 0.61 |
| 39 | 1.80 | Dy 54% | 0.85 | 0.41 | 0.44 | 0.57 |
| 40 | 1.86 | Cl 36% | 0.95 | 0.91 | 1.42 | 1.10 |
| 41 | 2.09 | Cl 49% | 0.26 | 3.04 | 2.13 | 1.81 |
| 42 | 2.15 | Cl 57% | 0.28 | 2.23 | 1.67 | 1.39 |
| 43 | 2.26 | Cl 74% | −1.19 | 0.47 | 0.29 | −0.14 |
| 44 | 2.27 | Cl 48% | −0.12 | 2.68 | 1.44 | 1.33 |
| 45 | 2.28 | Cl 77% | 0.18 | 1.33 | 1.05 | 0.86 |
| 46 | 2.33 | Bi 42% | 0.24 | 3.06 | 1.65 | 1.65 |
| 47 | 2.43 | Cl 76% | −3.27 | −0.07 | 0.11 | −1.07 |
| 48 | 2.44 | Cl 84% | −0.38 | −0.04 | 0.28 | −0.05 |
| 49 | 2.46 | Cl 85% | −2.00 | 1.38 | 0.83 | 0.07 |
| 50 | 2.49 | Cl 74% | −2.55 | 0.77 | 0.67 | −0.37 |
| 51 | 2.55 | Cl 78% | −1.19 | 0.07 | 0.28 | −0.28 |
| 52 | 2.58 | Cl 76% | −0.62 | −0.04 | 0.14 | −0.17 |
| 53 | 2.61 | Cl 78% | −0.01 | 0.38 | 0.62 | 0.33 |
| 54 | 2.62 | Bi 53% | 0.81 | 4.33 | 2.82 | 2.65 |
| 55 | 2.71 | Cl 86% | −0.36 | 1.75 | 1.67 | 1.02 |
| 56 | 2.82 | Cl 84% | −1.30 | 0.94 | 0.82 | 0.16 |
| 57 | 2.83 | Cl 87% | −0.63 | 1.27 | 0.93 | 0.52 |
| 58 | 2.96 | Cl 65% | 0.37 | 1.09 | 0.82 | 0.76 |
| 59 | 3.02 | Cl 71% | −1.36 | 0.11 | 0.32 | −0.31 |
| 60 | 3.07 | Cl 82% | −0.51 | 1.58 | 1.22 | 0.76 |
| 61 | 3.09 | Cl 90% | −0.99 | 2.18 | 1.60 | 0.93 |
| 62 | 3.15 | Dy 45% | −0.86 | 2.51 | 1.35 | 1.00 |
| 63 | 3.18 | Cl 72% | −0.45 | 2.42 | 1.39 | 1.12 |
| 64 | 3.27 | Cl 75% | 0.32 | 2.21 | 1.63 | 1.39 |
| 65 | 3.29 | Cl 76% | −0.17 | 0.65 | 0.37 | 0.29 |
| 66 | 3.34 | Cl 86% | 0.83 | 0.76 | 0.53 | 0.71 |
| 67 | 3.36 | Cl 68% | 0.68 | 1.14 | 0.75 | 0.86 |
| 68 | 3.42 | Cl 93% | 1.47 | 1.82 | 1.44 | 1.58 |
| 69 | 3.48 | Cl 79% | 0.72 | 1.15 | 0.71 | 0.86 |
| 70 | 3.51 | Cl 74% | 0.91 | 0.85 | 0.45 | 0.74 |
| 71 | 3.58 | Cl 87% | 1.29 | 0.95 | 0.98 | 1.07 |
| 72 | 3.61 | Cl 85% | 1.04 | 0.98 | 0.92 | 0.98 |
| 73 | 3.65 | Cl 89% | −0.52 | 1.03 | 1.15 | 0.56 |
| 74 | 3.70 | Cl 84% | 0.23 | 1.37 | 1.12 | 0.91 |
| 75 | 3.78 | Cl 90% | 0.72 | 1.33 | 0.96 | 1.00 |
| 76 | 3.80 | Cl 86% | 0.58 | 1.17 | 0.81 | 0.85 |
| 77 | 3.85 | Cl 81% | 0.24 | 1.32 | 0.88 | 0.81 |
| 78 | 3.89 | Cl 94% | 0.39 | 0.81 | 0.77 | 0.66 |
| 79 | 3.96 | Cl 94% | 0.29 | 1.14 | 1.02 | 0.82 |
| 80 | 4.03 | Cl 94% | 1.41 | 0.98 | 0.76 | 1.05 |
| 81 | 4.04 | Cl 88% | 0.12 | 1.46 | 1.16 | 0.91 |
| 82 | 4.09 | Cl 89% | 0.16 | 2.03 | 1.51 | 1.23 |
| 83 | 4.13 | Cl 88% | 0.07 | 1.40 | 1.10 | 0.86 |
| 84 | 4.18 | Cl 74% | 0.07 | 0.66 | 0.45 | 0.39 |
| 85 | 4.25 | Cl 92% | 0.39 | 1.60 | 1.43 | 1.14 |
| 86 | 4.31 | Cl 84% | 1.00 | 1.00 | 0.76 | 0.92 |
| 87 | 4.34 | Cl 81% | 1.43 | 0.78 | 0.87 | 1.03 |
| 88 | 4.37 | Cl 92% | 0.10 | 1.83 | 1.05 | 0.99 |
| 89 | 4.44 | Cl 82% | 0.92 | 1.32 | 0.87 | 1.04 |
| 90 | 4.46 | Cl 78% | 0.36 | 1.28 | 0.81 | 0.82 |
| 91 | 4.49 | Cl 83% | 1.58 | 1.23 | 1.04 | 1.28 |
| 92 | 4.51 | Cl 93% | 0.88 | 1.96 | 1.47 | 1.44 |
| 93 | 4.57 | Cl 85% | 0.12 | 2.03 | 1.31 | 1.15 |
| 94 | 4.66 | Cl 97% | 2.19 | 1.70 | 1.43 | 1.77 |
| 95 | 4.72 | Cl 97% | 1.02 | 1.51 | 1.29 | 1.28 |
| 96 | 4.83 | Cl 96% | 2.02 | 1.73 | 1.40 | 1.71 |
| 97 | 4.89 | Cl 97% | 1.29 | 1.35 | 1.18 | 1.27 |
| 98 | 4.96 | Cl 97% | 1.84 | 1.31 | 1.27 | 1.47 |
| 99 | 4.96 | Cl 93% | 1.84 | 1.31 | 1.27 | 1.47 |
| 100 | 5.00 | Cl 98% | 2.02 | 1.44 | 1.15 | 1.54 |
| 101 | 5.03 | Cl 95% | 1.36 | 1.36 | 1.11 | 1.27 |
| 102 | 5.06 | Cl 97% | 1.64 | 1.26 | 1.05 | 1.31 |
| 103 | 5.10 | Cl 93% | 1.55 | 1.61 | 1.25 | 1.47 |
| 104 | 5.12 | Cl 97% | 2.20 | 1.42 | 1.16 | 1.59 |
| 105 | 5.16 | Cl 95% | 0.76 | 1.66 | 1.41 | 1.28 |
| 106 | 5.19 | Cl 96% | 1.80 | 1.08 | 0.84 | 1.24 |
| 107 | 5.21 | Cl 96% | 1.52 | 1.41 | 0.96 | 1.30 |
| 108 | 5.25 | Cl 96% | 2.18 | 1.85 | 1.49 | 1.84 |
| 109 | 5.30 | Cl 95% | 1.96 | 1.72 | 1.25 | 1.64 |
| 110 | 5.35 | Cl 97% | 1.27 | 1.45 | 1.07 | 1.26 |
| 111 | 5.36 | Cl 96% | 1.40 | 1.43 | 1.12 | 1.32 |
| 112 | 5.39 | Cl 97% | 1.05 | 0.83 | 0.80 | 0.89 |
| 113 | 5.41 | Cl 98% | 1.13 | 0.73 | 0.59 | 0.82 |
| 114 | 5.43 | Cl 97% | 2.33 | 1.08 | 0.82 | 1.41 |
| 115 | 5.59 | Cl 98% | 0.53 | 1.43 | 0.96 | 0.97 |
| 116 | 5.61 | Cl 94% | 2.67 | 1.07 | 1.05 | 1.60 |
| 117 | 5.78 | Cl 94% | 0.50 | 1.15 | 0.80 | 0.82 |
| 118 | 5.86 | Cl 93% | 0.45 | 0.72 | 0.49 | 0.55 |
| 119 | 6.01 | Cl 95% | 0.47 | 1.20 | 0.79 | 0.82 |
| 120 | 6.03 | Cl 95% | 0.69 | 1.21 | 0.77 | 0.89 |
| 121 | 6.12 | Cl 92% | 0.97 | 0.92 | 0.63 | 0.84 |
| 122 | 6.16 | Cl 92% | 0.93 | 0.90 | 0.66 | 0.83 |
| 123 | 6.20 | Cl 92% | 1.18 | 0.50 | 0.33 | 0.67 |
| 124 | 6.23 | Cl 94% | 1.05 | 0.69 | 0.47 | 0.74 |
| 125 | 6.29 | Cl 93% | 0.98 | 1.07 | 0.79 | 0.94 |
| 126 | 6.32 | Cl 92% | 1.12 | 0.90 | 0.65 | 0.89 |
| 127 | 6.37 | Cl 90% | 1.24 | 0.97 | 0.64 | 0.95 |
| 128 | 6.39 | Cl 89% | 1.14 | 0.49 | 0.43 | 0.69 |
| 129 | 6.45 | Cl 90% | 0.90 | 0.40 | 0.36 | 0.55 |
| 130 | 6.47 | Cl 92% | 0.61 | 0.61 | 0.40 | 0.54 |
| 131 | 6.56 | Cl 94% | 0.55 | 0.80 | 0.56 | 0.63 |
| 132 | 6.57 | Cl 88% | 0.76 | 0.31 | 0.25 | 0.44 |
| 133 | 6.62 | Cl 86% | 0.47 | −0.04 | 0.04 | 0.15 |
| 134 | 6.65 | Cl 86% | 0.27 | −0.50 | −0.19 | −0.14 |
| 135 | 6.87 | Cl 96% | 1.33 | 0.45 | 0.37 | 0.72 |
| 136 | 6.93 | Cl 91% | −0.40 | −0.93 | −0.58 | −0.63 |
| 137 | 6.96 | Cl 91% | 0.68 | 0.08 | 0.14 | 0.30 |
| 138 | 7.00 | Cl 91% | 0.46 | −0.08 | 0.05 | 0.14 |
| 139 | 7.10 | Cl 95% | −0.14 | 0.10 | 0.05 | 0.00 |
| 140 | 7.10 | Cl 95% | −0.10 | −0.12 | 0.02 | −0.07 |
| 141 | 7.13 | Cl 86% | 0.67 | 0.03 | 0.14 | 0.28 |
| 142 | 7.18 | Cl 85% | 1.00 | 0.05 | 0.17 | 0.41 |
| 143 | 7.23 | Cl 90% | −0.14 | −0.39 | −0.17 | −0.23 |
| 144 | 7.25 | Cl 87% | 0.13 | −0.72 | −0.34 | −0.31 |
| 145 | 7.30 | Cl 88% | 0.18 | −0.35 | −0.14 | −0.11 |
| 146 | 7.41 | Cl 72% | 1.64 | −0.07 | 0.06 | 0.54 |
| 147 | 7.49 | Cl 87% | 0.00 | −0.13 | −0.09 | −0.07 |
| 148 | 7.51 | Cl 84% | 0.65 | −0.03 | −0.02 | 0.20 |
| 149 | 7.54 | Cl 82% | 0.96 | 0.34 | 0.34 | 0.55 |
| 150 | 7.62 | Cl 88% | 0.68 | 0.34 | 0.20 | 0.41 |
| 151 | 7.64 | Cl 85% | 0.30 | 0.24 | 0.21 | 0.25 |
| 152 | 7.67 | Cl 77% | 1.41 | 0.33 | 0.66 | 0.80 |
| 153 | 7.71 | Cl 85% | −0.01 | 0.19 | 0.21 | 0.13 |
| 154 | 7.72 | Cl 74% | 1.18 | 0.12 | 0.44 | 0.58 |
| 155 | 7.75 | Cl 80% | 0.31 | 0.51 | 0.51 | 0.44 |
| 156 | 7.77 | Cl 78% | 1.01 | 0.22 | 0.23 | 0.49 |
| 157 | 7.79 | Cl 82% | 0.37 | 0.43 | 0.30 | 0.37 |
| 158 | 7.89 | Cl 90% | −0.19 | 0.10 | 0.18 | 0.03 |
| 159 | 7.98 | Cl 79% | −0.09 | 0.36 | 0.18 | 0.15 |
| 160 | 8.03 | Cl 88% | −0.39 | 0.01 | 0.01 | −0.12 |
| 161 | 8.07 | Cl 65% | 0.25 | 0.38 | 0.22 | 0.28 |
| 162 | 8.12 | Cl 87% | −0.51 | −0.07 | 0.12 | −0.16 |
| 163 | 8.14 | Cl 79% | 0.06 | 0.34 | 0.23 | 0.21 |
| 164 | 8.25 | Cl 87% | −0.65 | −0.27 | −0.12 | −0.35 |
| 165 | 8.26 | Cl 87% | −0.45 | −0.09 | −0.03 | −0.19 |
| 166 | 8.33 | Cl 84% | −0.26 | −0.03 | 0.09 | −0.07 |
| 167 | 8.35 | Cl 90% | 0.12 | 0.63 | 0.27 | 0.34 |
| 168 | 8.46 | Cl 82% | 0.02 | 0.51 | 0.26 | 0.26 |
| 169 | 8.50 | Cl 92% | 0.17 | 0.86 | 0.33 | 0.45 |
| 170 | 8.57 | Cl 82% | −0.24 | −0.20 | 0.00 | −0.15 |
| 171 | 8.60 | Cl 88% | −0.02 | 0.29 | 0.08 | 0.12 |
| 172 | 8.61 | Cl 80% | −0.09 | 0.11 | 0.03 | 0.01 |
| 173 | 8.67 | Cl 87% | 0.19 | 0.71 | 0.30 | 0.40 |
| 174 | 8.70 | Cl 95% | 0.22 | 0.84 | 0.51 | 0.52 |
| 175 | 8.75 | Cl 87% | −0.11 | 0.19 | 0.12 | 0.07 |
| 176 | 8.77 | Cl 83% | −0.36 | −0.29 | −0.08 | −0.24 |
| 177 | 8.85 | Cl 81% | −0.34 | 0.20 | 0.20 | 0.02 |
| 178 | 9.04 | Cl 75% | −0.04 | 0.38 | 0.20 | 0.18 |
| 179 | 9.12 | Cl 79% | −0.02 | 0.59 | 0.22 | 0.26 |
| 180 | 9.47 | Cl 69% | 0.04 | 0.19 | 0.12 | 0.11 |

Over the whole mesh, with the branches numbered by frequency at each wave vector:

| Branch | Range (THz) | Mean γ | Its standard deviation | Heat capacity at 300 K (k) | Mostly |
| --- | --- | --- | --- | --- | --- |
| 1 | 0.39i to 0.71 | −1.25 | 6.64 | 0.887 | Bi 73% |
| 2 | 0.20i to 0.92 | 1.38 | 2.30 | 0.968 | Bi 65% |
| 3 | 0.12 to 0.97 | 1.27 | 1.74 | 0.999 | Bi 63% |
| 4 | 0.22 to 1.06 | 1.84 | 0.78 | 0.999 | Bi 62% |
| 5 | 0.38 to 1.11 | 1.38 | 1.11 | 0.998 | Bi 64% |
| 6 | 0.43 to 1.13 | 1.41 | 0.83 | 0.998 | Bi 64% |
| 7 | 0.48 to 1.16 | 1.34 | 0.90 | 0.998 | Bi 63% |
| 8 | 0.58 to 1.23 | 1.40 | 0.77 | 0.998 | Bi 64% |
| 9 | 0.61 to 1.25 | 1.37 | 0.75 | 0.998 | Bi 62% |
| 10 | 0.63 to 1.30 | 1.34 | 0.61 | 0.997 | Bi 60% |
| 11 | 0.68 to 1.34 | 1.65 | 0.49 | 0.997 | Bi 59% |
| 12 | 0.72 to 1.40 | 1.36 | 0.60 | 0.997 | Bi 56% |
| 13 | 0.77 to 1.46 | 1.17 | 0.77 | 0.997 | Bi 56% |
| 14 | 0.80 to 1.54 | 1.31 | 0.68 | 0.996 | Bi 48% |
| 15 | 0.86 to 1.67 | 0.91 | 1.18 | 0.996 | Bi 36% |
| 16 | 0.89 to 1.70 | 1.07 | 0.93 | 0.996 | Bi 38% |
| 17 | 0.91 to 1.73 | 1.22 | 0.68 | 0.996 | Bi 37% |
| 18 | 0.93 to 1.77 | 1.14 | 0.61 | 0.996 | Bi 40% |
| 19 | 0.95 to 1.81 | 1.28 | 0.64 | 0.995 | Bi 39% |
| 20 | 0.96 to 1.83 | 1.09 | 0.63 | 0.995 | Cl 34% |
| 21 | 1.06 to 1.85 | 0.98 | 0.63 | 0.995 | Cl 32% |
| 22 | 1.09 to 1.87 | 0.91 | 0.50 | 0.994 | Cl 34% |
| 23 | 1.13 to 1.91 | 0.96 | 0.48 | 0.994 | Cl 35% |
| 24 | 1.15 to 1.95 | 1.05 | 0.31 | 0.994 | Cl 40% |
| 25 | 1.18 to 2.01 | 1.05 | 0.61 | 0.994 | Cl 39% |
| 26 | 1.22 to 2.12 | 1.08 | 0.57 | 0.993 | Cl 41% |
| 27 | 1.24 to 2.14 | 0.95 | 0.40 | 0.993 | Cl 44% |
| 28 | 1.28 to 2.17 | 0.94 | 0.44 | 0.993 | Cl 48% |
| 29 | 1.31 to 2.19 | 0.97 | 0.46 | 0.992 | Cl 47% |
| 30 | 1.34 to 2.22 | 0.77 | 0.46 | 0.992 | Cl 48% |
| 31 | 1.35 to 2.25 | 0.82 | 0.29 | 0.992 | Cl 51% |
| 32 | 1.49 to 2.30 | 1.05 | 0.36 | 0.992 | Cl 52% |
| 33 | 1.52 to 2.34 | 0.99 | 0.34 | 0.991 | Cl 46% |
| 34 | 1.58 to 2.36 | 1.18 | 0.28 | 0.991 | Cl 54% |
| 35 | 1.62 to 2.42 | 1.12 | 0.23 | 0.991 | Cl 50% |
| 36 | 1.66 to 2.46 | 0.94 | 0.41 | 0.990 | Cl 45% |
| 37 | 1.74 to 2.51 | 1.08 | 0.40 | 0.990 | Cl 43% |
| 38 | 1.77 to 2.55 | 1.06 | 0.52 | 0.989 | Cl 51% |
| 39 | 1.81 to 2.57 | 1.01 | 0.39 | 0.989 | Cl 48% |
| 40 | 1.84 to 2.62 | 1.05 | 0.39 | 0.988 | Cl 45% |
| 41 | 1.94 to 2.65 | 1.06 | 0.44 | 0.988 | Cl 48% |
| 42 | 2.07 to 2.71 | 1.01 | 0.41 | 0.987 | Cl 47% |
| 43 | 2.10 to 2.74 | 0.99 | 0.36 | 0.987 | Cl 50% |
| 44 | 2.28 to 2.78 | 0.88 | 0.45 | 0.986 | Cl 60% |
| 45 | 2.29 to 2.81 | 0.79 | 0.26 | 0.986 | Cl 63% |
| 46 | 2.32 to 2.84 | 0.88 | 0.37 | 0.985 | Cl 62% |
| 47 | 2.43 to 2.87 | 0.94 | 0.43 | 0.985 | Cl 63% |
| 48 | 2.44 to 2.89 | 0.97 | 0.45 | 0.985 | Cl 62% |
| 49 | 2.48 to 2.93 | 0.77 | 0.42 | 0.984 | Cl 66% |
| 50 | 2.53 to 2.97 | 0.76 | 0.60 | 0.983 | Cl 66% |
| 51 | 2.56 to 2.99 | 0.86 | 0.41 | 0.983 | Cl 72% |
| 52 | 2.60 to 3.02 | 0.95 | 0.37 | 0.983 | Cl 66% |
| 53 | 2.62 to 3.05 | 0.78 | 0.33 | 0.982 | Cl 69% |
| 54 | 2.64 to 3.08 | 0.99 | 0.45 | 0.982 | Cl 66% |
| 55 | 2.72 to 3.12 | 0.87 | 0.28 | 0.981 | Cl 67% |
| 56 | 2.80 to 3.15 | 0.88 | 0.31 | 0.981 | Cl 67% |
| 57 | 2.85 to 3.20 | 0.91 | 0.30 | 0.980 | Cl 70% |
| 58 | 2.93 to 3.23 | 0.95 | 0.26 | 0.980 | Cl 70% |
| 59 | 3.00 to 3.26 | 0.92 | 0.32 | 0.979 | Cl 73% |
| 60 | 3.04 to 3.28 | 0.82 | 0.34 | 0.979 | Cl 70% |
| 61 | 3.10 to 3.30 | 0.88 | 0.17 | 0.978 | Cl 67% |
| 62 | 3.13 to 3.33 | 0.97 | 0.16 | 0.978 | Cl 71% |
| 63 | 3.17 to 3.36 | 1.06 | 0.22 | 0.977 | Cl 72% |
| 64 | 3.25 to 3.42 | 0.95 | 0.30 | 0.977 | Cl 71% |
| 65 | 3.30 to 3.51 | 0.91 | 0.31 | 0.976 | Cl 76% |
| 66 | 3.34 to 3.54 | 0.98 | 0.26 | 0.975 | Cl 77% |
| 67 | 3.36 to 3.56 | 1.14 | 0.29 | 0.974 | Cl 77% |
| 68 | 3.42 to 3.61 | 1.17 | 0.26 | 0.974 | Cl 80% |
| 69 | 3.47 to 3.68 | 1.11 | 0.33 | 0.973 | Cl 77% |
| 70 | 3.51 to 3.72 | 1.25 | 0.25 | 0.973 | Cl 81% |
| 71 | 3.58 to 3.75 | 1.18 | 0.36 | 0.972 | Cl 78% |
| 72 | 3.61 to 3.79 | 1.32 | 0.25 | 0.971 | Cl 77% |
| 73 | 3.65 to 3.83 | 1.08 | 0.42 | 0.971 | Cl 77% |
| 74 | 3.68 to 3.92 | 1.23 | 0.43 | 0.970 | Cl 84% |
| 75 | 3.75 to 4.00 | 1.11 | 0.47 | 0.969 | Cl 85% |
| 76 | 3.78 to 4.02 | 1.03 | 0.47 | 0.968 | Cl 87% |
| 77 | 3.84 to 4.07 | 1.31 | 0.57 | 0.967 | Cl 88% |
| 78 | 3.87 to 4.09 | 1.37 | 0.42 | 0.966 | Cl 89% |
| 79 | 3.93 to 4.13 | 0.86 | 0.31 | 0.966 | Cl 86% |
| 80 | 4.00 to 4.20 | 1.18 | 0.28 | 0.965 | Cl 86% |
| 81 | 4.04 to 4.24 | 1.07 | 0.20 | 0.964 | Cl 86% |
| 82 | 4.08 to 4.25 | 1.09 | 0.17 | 0.964 | Cl 86% |
| 83 | 4.12 to 4.27 | 1.03 | 0.24 | 0.963 | Cl 85% |
| 84 | 4.16 to 4.29 | 1.09 | 0.26 | 0.963 | Cl 86% |
| 85 | 4.19 to 4.31 | 1.10 | 0.22 | 0.962 | Cl 87% |
| 86 | 4.21 to 4.35 | 1.08 | 0.19 | 0.961 | Cl 88% |
| 87 | 4.26 to 4.40 | 1.16 | 0.21 | 0.961 | Cl 89% |
| 88 | 4.34 to 4.45 | 1.26 | 0.25 | 0.960 | Cl 89% |
| 89 | 4.39 to 4.48 | 1.23 | 0.24 | 0.959 | Cl 90% |
| 90 | 4.42 to 4.53 | 1.27 | 0.26 | 0.959 | Cl 90% |
| 91 | 4.45 to 4.58 | 1.26 | 0.20 | 0.958 | Cl 91% |
| 92 | 4.50 to 4.66 | 1.25 | 0.19 | 0.957 | Cl 91% |
| 93 | 4.56 to 4.71 | 1.42 | 0.15 | 0.956 | Cl 89% |
| 94 | 4.62 to 4.73 | 1.29 | 0.15 | 0.955 | Cl 90% |
| 95 | 4.65 to 4.77 | 1.27 | 0.08 | 0.954 | Cl 94% |
| 96 | 4.69 to 4.86 | 1.31 | 0.18 | 0.953 | Cl 92% |
| 97 | 4.71 to 4.90 | 1.29 | 0.12 | 0.952 | Cl 90% |
| 98 | 4.76 to 4.95 | 1.38 | 0.11 | 0.951 | Cl 92% |
| 99 | 4.82 to 4.97 | 1.37 | 0.13 | 0.951 | Cl 92% |
| 100 | 4.90 to 5.00 | 1.40 | 0.10 | 0.950 | Cl 94% |
| 101 | 4.94 to 5.03 | 1.38 | 0.11 | 0.949 | Cl 93% |
| 102 | 4.99 to 5.07 | 1.31 | 0.11 | 0.948 | Cl 92% |
| 103 | 5.01 to 5.12 | 1.28 | 0.13 | 0.947 | Cl 92% |
| 104 | 5.06 to 5.16 | 1.31 | 0.15 | 0.946 | Cl 92% |
| 105 | 5.09 to 5.22 | 1.23 | 0.13 | 0.945 | Cl 92% |
| 106 | 5.13 to 5.30 | 1.30 | 0.17 | 0.944 | Cl 91% |
| 107 | 5.15 to 5.36 | 1.23 | 0.15 | 0.943 | Cl 91% |
| 108 | 5.21 to 5.38 | 1.29 | 0.16 | 0.943 | Cl 93% |
| 109 | 5.28 to 5.42 | 1.30 | 0.12 | 0.941 | Cl 93% |
| 110 | 5.32 to 5.48 | 1.35 | 0.16 | 0.940 | Cl 94% |
| 111 | 5.36 to 5.53 | 1.23 | 0.12 | 0.939 | Cl 95% |
| 112 | 5.40 to 5.58 | 1.03 | 0.13 | 0.938 | Cl 95% |
| 113 | 5.41 to 5.67 | 1.03 | 0.12 | 0.936 | Cl 95% |
| 114 | 5.43 to 5.72 | 1.12 | 0.11 | 0.935 | Cl 95% |
| 115 | 5.53 to 5.76 | 1.07 | 0.12 | 0.934 | Cl 95% |
| 116 | 5.59 to 5.80 | 1.12 | 0.19 | 0.933 | Cl 95% |
| 117 | 5.74 to 5.87 | 0.84 | 0.18 | 0.931 | Cl 95% |
| 118 | 5.78 to 5.91 | 0.79 | 0.18 | 0.930 | Cl 94% |
| 119 | 5.81 to 6.01 | 0.93 | 0.11 | 0.929 | Cl 94% |
| 120 | 5.89 to 6.10 | 0.82 | 0.11 | 0.927 | Cl 92% |
| 121 | 5.93 to 6.16 | 0.92 | 0.18 | 0.925 | Cl 93% |
| 122 | 6.04 to 6.22 | 0.74 | 0.16 | 0.923 | Cl 93% |
| 123 | 6.11 to 6.24 | 0.67 | 0.16 | 0.922 | Cl 94% |
| 124 | 6.21 to 6.29 | 0.70 | 0.08 | 0.921 | Cl 94% |
| 125 | 6.26 to 6.32 | 0.67 | 0.13 | 0.920 | Cl 93% |
| 126 | 6.28 to 6.35 | 0.72 | 0.08 | 0.919 | Cl 93% |
| 127 | 6.32 to 6.42 | 0.70 | 0.11 | 0.918 | Cl 94% |
| 128 | 6.36 to 6.45 | 0.64 | 0.09 | 0.917 | Cl 94% |
| 129 | 6.41 to 6.49 | 0.54 | 0.15 | 0.916 | Cl 94% |
| 130 | 6.46 to 6.58 | 0.54 | 0.10 | 0.914 | Cl 93% |
| 131 | 6.53 to 6.65 | 0.39 | 0.15 | 0.912 | Cl 94% |
| 132 | 6.55 to 6.70 | 0.25 | 0.15 | 0.911 | Cl 92% |
| 133 | 6.59 to 6.84 | 0.17 | 0.19 | 0.909 | Cl 91% |
| 134 | 6.64 to 6.90 | −0.20 | 0.34 | 0.907 | Cl 92% |
| 135 | 6.80 to 6.96 | 0.03 | 0.57 | 0.905 | Cl 93% |
| 136 | 6.87 to 7.00 | −0.02 | 0.35 | 0.903 | Cl 91% |
| 137 | 6.94 to 7.04 | 0.05 | 0.27 | 0.902 | Cl 91% |
| 138 | 7.00 to 7.08 | 0.02 | 0.26 | 0.901 | Cl 92% |
| 139 | 7.01 to 7.11 | 0.10 | 0.29 | 0.900 | Cl 90% |
| 140 | 7.07 to 7.14 | 0.21 | 0.17 | 0.899 | Cl 90% |
| 141 | 7.11 to 7.18 | 0.16 | 0.15 | 0.898 | Cl 90% |
| 142 | 7.14 to 7.21 | 0.29 | 0.20 | 0.897 | Cl 87% |
| 143 | 7.18 to 7.24 | 0.14 | 0.33 | 0.896 | Cl 88% |
| 144 | 7.20 to 7.27 | 0.10 | 0.39 | 0.895 | Cl 86% |
| 145 | 7.25 to 7.32 | 0.15 | 0.25 | 0.894 | Cl 87% |
| 146 | 7.27 to 7.46 | 0.24 | 0.20 | 0.893 | Cl 84% |
| 147 | 7.31 to 7.49 | 0.35 | 0.23 | 0.892 | Cl 83% |
| 148 | 7.31 to 7.54 | 0.36 | 0.15 | 0.891 | Cl 85% |
| 149 | 7.35 to 7.56 | 0.37 | 0.12 | 0.890 | Cl 86% |
| 150 | 7.38 to 7.62 | 0.33 | 0.15 | 0.889 | Cl 85% |
| 151 | 7.41 to 7.66 | 0.35 | 0.17 | 0.888 | Cl 83% |
| 152 | 7.44 to 7.67 | 0.38 | 0.19 | 0.887 | Cl 81% |
| 153 | 7.48 to 7.71 | 0.29 | 0.18 | 0.886 | Cl 84% |
| 154 | 7.51 to 7.73 | 0.34 | 0.22 | 0.885 | Cl 84% |
| 155 | 7.56 to 7.76 | 0.30 | 0.19 | 0.884 | Cl 83% |
| 156 | 7.60 to 7.81 | 0.36 | 0.25 | 0.882 | Cl 82% |
| 157 | 7.66 to 7.86 | 0.34 | 0.27 | 0.881 | Cl 81% |
| 158 | 7.70 to 7.93 | 0.23 | 0.26 | 0.880 | Cl 85% |
| 159 | 7.75 to 8.00 | 0.22 | 0.29 | 0.878 | Cl 83% |
| 160 | 7.85 to 8.05 | 0.29 | 0.32 | 0.876 | Cl 78% |
| 161 | 7.90 to 8.08 | 0.19 | 0.24 | 0.874 | Cl 77% |
| 162 | 7.97 to 8.12 | −0.07 | 0.33 | 0.873 | Cl 81% |
| 163 | 8.02 to 8.19 | 0.26 | 0.20 | 0.871 | Cl 86% |
| 164 | 8.02 to 8.25 | 0.20 | 0.24 | 0.870 | Cl 84% |
| 165 | 8.10 to 8.30 | 0.19 | 0.18 | 0.868 | Cl 84% |
| 166 | 8.13 to 8.35 | 0.10 | 0.18 | 0.867 | Cl 84% |
| 167 | 8.20 to 8.40 | 0.09 | 0.21 | 0.865 | Cl 83% |
| 168 | 8.23 to 8.46 | −0.05 | 0.20 | 0.864 | Cl 87% |
| 169 | 8.26 to 8.52 | 0.07 | 0.18 | 0.862 | Cl 89% |
| 170 | 8.32 to 8.55 | −0.02 | 0.16 | 0.861 | Cl 90% |
| 171 | 8.34 to 8.61 | −0.08 | 0.18 | 0.859 | Cl 88% |
| 172 | 8.45 to 8.63 | 0.11 | 0.17 | 0.857 | Cl 89% |
| 173 | 8.51 to 8.68 | 0.01 | 0.19 | 0.855 | Cl 90% |
| 174 | 8.56 to 8.74 | 0.11 | 0.30 | 0.854 | Cl 92% |
| 175 | 8.64 to 8.80 | −0.12 | 0.14 | 0.852 | Cl 87% |
| 176 | 8.68 to 8.90 | −0.20 | 0.13 | 0.850 | Cl 85% |
| 177 | 8.79 to 9.05 | 0.19 | 0.09 | 0.846 | Cl 85% |
| 178 | 8.86 to 9.11 | 0.25 | 0.06 | 0.843 | Cl 79% |
| 179 | 8.91 to 9.22 | 0.31 | 0.06 | 0.841 | Cl 81% |
| 180 | 9.09 to 9.48 | 0.18 | 0.05 | 0.834 | Cl 74% |

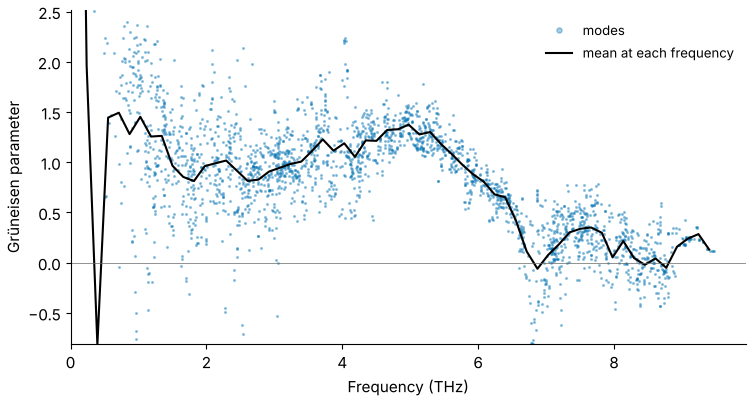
The volume Grüneisen parameters of 2,500 modes of ordering F1-39 picked at random from the mesh, of which 29 lie outside the plot. A positive one softens as the crystal swells. Modes with a negative one hold 8.2% of the heat capacity at 300 K.

#### Expansion to first order

Warming at a fixed cell builds up a thermal pressure, positive in compression, whose slope with temperature is Σ c·γᵢ/V over the modes, where c is a mode's heat capacity. Letting the cell yield turns that into α = S·Σ c·γ/V. At 300 K, Cv = 2.8307 k per atom and V = 26.101 Å³ per atom, so Cv/V = 1.4973 MPa/K.

| Direction | γ, weighted by heat capacity | Thermal pressure's slope (MPa/K) | α (10⁻⁶/K) |
| --- | --- | --- | --- |
| xx | 0.759 | 1.136 | 10.47 |
| yy | 0.923 | 1.381 | 30.58 |
| zz | 0.817 | 1.223 | 32.51 |
| yz | −0.205 | −0.307 | 12.53 |
| xz | 0.037 | 0.055 | 4.77 |
| xy | −0.016 | −0.024 | 0.70 |

The first three add up to a volume coefficient of 73.6×10⁻⁶/K, and the shears are engineering strains. The tensor's principal values are 10.2, 25.3, 38.0×10⁻⁶/K. Zero-point motion alone swells the static cell by 0.61% in volume. The heat capacity at constant pressure adds T·V·α·C·α, which is 0.0512 k per atom at 300 K.

| T (K) | γ = αBV/Cv | α along a (10⁻⁶/K) | along b | along c | α volume | Volume over the static one (%) | Cp (J/(K mol of atoms)) |
| --- | --- | --- | --- | --- | --- | --- | --- |
| 30 | 1.286 | −1.32 | 11.54 | 9.49 | 24.12 | 0.646 | 4.577 |
| 40 | 1.158 | −0.01 | 14.60 | 12.66 | 31.77 | 0.674 | 6.702 |
| 50 | 1.077 | 1.47 | 17.10 | 15.59 | 38.61 | 0.710 | 8.757 |
| 75 | 0.952 | 4.68 | 21.72 | 20.87 | 51.50 | 0.823 | 13.240 |
| 100 | 0.880 | 6.78 | 24.70 | 23.84 | 59.41 | 0.963 | 16.537 |
| 125 | 0.838 | 8.06 | 26.62 | 25.55 | 64.26 | 1.118 | 18.815 |
| 150 | 0.812 | 8.87 | 27.88 | 26.58 | 67.34 | 1.283 | 20.382 |
| 200 | 0.784 | 9.77 | 29.35 | 27.70 | 70.80 | 1.629 | 22.276 |
| 250 | 0.770 | 10.22 | 30.12 | 28.25 | 72.56 | 1.988 | 23.320 |
| 300 | 0.762 | 10.47 | 30.56 | 28.56 | 73.56 | 2.353 | 23.962 |
| 350 | 0.757 | 10.63 | 30.84 | 28.75 | 74.18 | 2.723 | 24.393 |
| 400 | 0.754 | 10.73 | 31.02 | 28.88 | 74.59 | 3.095 | 24.707 |
| 450 | 0.751 | 10.80 | 31.15 | 28.96 | 74.87 | 3.469 | 24.948 |
| 500 | 0.750 | 10.85 | 31.24 | 29.02 | 75.08 | 3.844 | 25.145 |
| 600 | 0.748 | 10.92 | 31.37 | 29.11 | 75.35 | 4.596 | 25.455 |
| 700 | 0.746 | 10.96 | 31.44 | 29.15 | 75.51 | 5.350 | 25.704 |

Under 30 K the mesh is too coarse for the few modes that count. By 800 K the strain from warming has passed 1.7% in the mean or 3% in one direction, and a theory of first order gives no value.

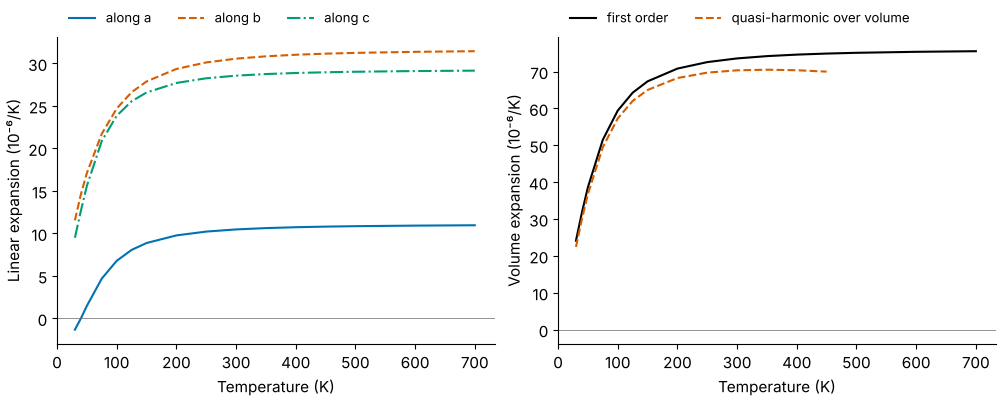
The coefficients of thermal expansion of ordering F1-39, along the conventional cell's axes to first order (left) and of its volume (right). The first-order curves end before the strain from warming passes 1.7% in the mean or 3% in one direction. The quasi-harmonic curve ends where its least free energy leaves the volumes in the fit, or at 1,000 K.

#### The quasi-harmonic approximation over volume

At each of these volumes the cell's shape and the atoms were relaxed in the static potential, and the phonons were calculated again. Energies are in meV per atom, the static one being measured from the static minimum.

| Change (%) | Volume (Å³/atom) | Static energy | Static pressure (GPa) | Lowest mode (THz) | Mean (THz) | Phonons' free energy at 0 K | 300 K | 600 K | 900 K | In the fit |
| --- | --- | --- | --- | --- | --- | --- | --- | --- | --- | --- |
| −3.5 | 25.188 | 1.78 | 0.670 | 0.37i | 4.773 | 29.61 | −32.31 | −175.59 | −358.66 | yes |
| −2.0 | 25.579 | 0.55 | 0.349 | 0.38i | 4.725 | 29.31 | −33.33 | −177.57 | −361.61 | yes |
| −1.0 | 25.840 | 0.13 | 0.165 | 0.38i | 4.697 | 29.14 | −33.92 | −178.70 | −363.29 | yes |
| 0.0 | 26.101 | 0.00 | 0.000 | 0.39i | 4.671 | 28.98 | −34.52 | −179.86 | −365.00 | yes |
| 1.0 | 26.362 | 0.12 | −0.146 | 0.40i | 4.647 | 28.83 | −35.05 | −180.87 | −366.49 | yes |
| 2.0 | 26.623 | 0.47 | −0.274 | 0.40i | 4.623 | 28.68 | −35.59 | −181.92 | −368.05 | yes |
| 3.5 | 27.015 | 1.34 | −0.433 | 0.40i | 4.593 | 28.49 | −36.35 | −183.39 | −370.22 | yes |
| 5.0 | 27.406 | 2.55 | −0.553 | 0.41i | 4.567 | 28.33 | −37.05 | −184.75 | −372.24 | no |
| 7.0 | 27.928 | 4.51 | −0.620 | 0.41i | 4.549 | 28.22 | −37.52 | −185.60 | −373.46 | no |
| 9.5 | 28.581 | 6.83 | −0.517 | 0.41i | 4.559 | 28.29 | −37.37 | −185.31 | −373.03 | no |

Modes that are imaginary or under 0.1 THz are left out of the sums, and take their entropy with them. So the fit uses the longest run of volumes round the static one in which a real lowest mode keeps a third of its frequency, the share that is left out changes by under 0.05%, the cell relaxed, and the results lie on smooth curves.

The static energy is fitted by a third-order Birch–Murnaghan curve, which gives the calculated pressures within 0.01 GPa, and the phonons' free energy by a parabola, which misses it at 300 K by at most 0.029 meV per atom. Their sum F is least at the equilibrium volume. There B = V·∂²F/∂V², α = (∂s/∂V)/B with s the entropy, and Cp = Cv + T·V·B·α².

| T (K) | Volume (Å³/atom) | B (GPa) | α volume (10⁻⁶/K) | The same to first order | Cp (J/(K mol of atoms)) |
| --- | --- | --- | --- | --- | --- |
| 0 | 26.2632 | 15.2 | 0.0 | 0.0 | 0.000 |
| 50 | 26.2865 | 15.0 | 36.8 | 38.6 | 8.807 |
| 75 | 26.3153 | 14.9 | 49.5 | 51.5 | 13.288 |
| 100 | 26.3505 | 14.7 | 57.3 | 59.4 | 16.575 |
| 125 | 26.3898 | 14.6 | 62.0 | 64.3 | 18.838 |
| 150 | 26.4318 | 14.4 | 65.0 | 67.3 | 20.389 |
| 200 | 26.5204 | 14.1 | 68.2 | 70.8 | 22.253 |
| 250 | 26.6122 | 13.8 | 69.7 | 72.6 | 23.266 |
| 300 | 26.7054 | 13.6 | 70.3 | 73.6 | 23.874 |
| 350 | 26.7999 | 13.3 | 70.5 | 74.2 | 24.272 |
| 400 | 26.8945 | 13.1 | 70.4 | 74.6 | 24.548 |
| 450 | 26.9890 | 12.8 | 70.0 | 74.9 | 24.749 |

By 500 K the least free energy has left the volumes in the fit, and no value is given.

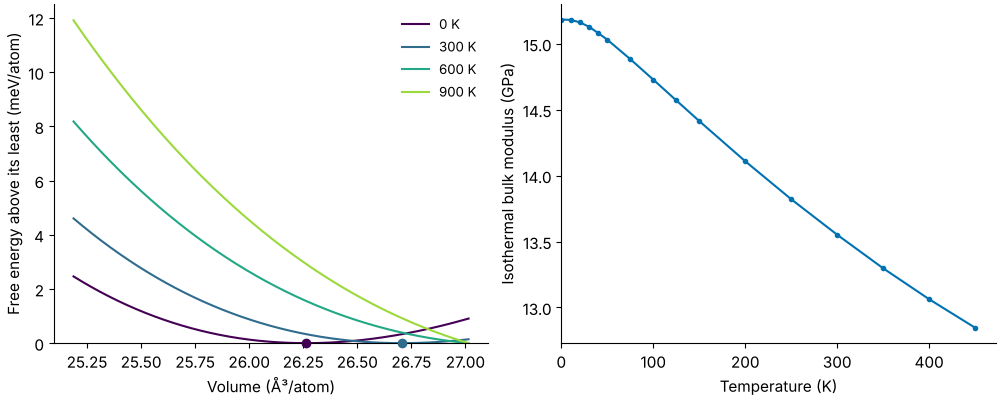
The fitted quasi-harmonic free energy of ordering F1-39 against volume, each curve measured from its own lowest value, with a dot on each minimum that lies inside the range (left). The bulk modulus is the curvature at the minimum (right).

#### Error bars

The first-order calculation was repeated with a supercell of 240 atoms, a mesh of 14×2×2 and strains of ±1.0%. Its lowest mode is 0.19i THz. At 300 K the two runs give the following.

| Run | α along a (10⁻⁶/K) | along b | along c | α volume | γ = αBV/Cv | Static B (GPa) | Cp (J/(K mol of atoms)) | Entropy (J/(K mol of atoms)) |
| --- | --- | --- | --- | --- | --- | --- | --- | --- |
| Main | 10.47 | 30.56 | 28.56 | 73.56 | 0.76 | 15.51 | 23.96 | 37.47 |
| Repeated | 10.32 | 33.21 | 26.31 | 74.56 | 0.77 | 15.55 | 23.97 | 37.50 |

The fit over volume was repeated without an outer volume.

| Fit | B (GPa) | α volume (10⁻⁶/K) |
| --- | --- | --- |
| All volumes | 13.55 | 70.33 |
| Without the smallest | 12.94 | 75.07 |

| Value | Source | Arithmetic | Change |
| --- | --- | --- | --- |
| Volume expansion, first order (10⁻⁶/K) | supercell, mesh and strain | 74.56 − 73.56 | 1.00 |
| Volume expansion, first order (10⁻⁶/K) | the two theories | 70.33 − 73.56 | −3.23 |
| Volume expansion, quasi-harmonic over volume (10⁻⁶/K) | the two theories | 73.56 − 70.33 | 3.23 |
| Volume expansion, quasi-harmonic over volume (10⁻⁶/K) | the fit's range | 75.07 − 70.33 | 4.74 |
| Grüneisen parameter, αBV/Cv | supercell, mesh and strain | 0.77 − 0.76 | 0.01 |
| Grüneisen parameter, αBV/Cv | the two theories | −3.23 × 0.0104, which is BV/Cv in 10⁶ K | −0.03 |
| Cp (J/(K mol of atoms)) | supercell, mesh and strain | 23.97 − 23.96 | 0.01 |
| Cp (J/(K mol of atoms)) | the expansion's bar | 2 × 3.38/73.56 × 0.43, which is Cp − Cv | 0.04 |
| Vibrational entropy (J/(K mol of atoms)) | supercell, mesh and strain | 37.50 − 37.47 | 0.03 |
| Static bulk modulus (GPa) | supercell, mesh and strain | 15.55 − 15.51 | 0.04 |
| Bulk modulus, quasi-harmonic over volume (GPa) | the fit's range | 12.94 − 13.55 | −0.61 |

A value's bar is the root of the sum of the squares of its changes, and at least one in the last place that is printed.

### Ordering F1-1

The ordering (P1, 60 atoms) was taken from DFT and relaxed again in the learned potential, since phonons need a structure at rest in the forces that are used. Its volume went from 25.995 to 26.012 Å³ per atom, a change of 0.1%, and the furthest that an atom moved within the cell was 0.352 Å. The conventional cell is then a = 3.881, b = 20.430 and c = 20.775 Å, with α = 71.4°, β = 89.7° and γ = 90.1°.

The force constants come from moving each of the 60 atoms of the primitive cell by ±0.02 Å along three axes, in a supercell of 300 atoms whose shortest repeat is 19.4 Å. On a mesh of 20×4×4 wave vectors, which avoids Γ, the frequencies reach 9.55 THz and average 4.67 THz. As interpolated, the lowest is imaginary, at 0.49i THz, and the 0.10% of the modes that are imaginary or under 0.1 THz are left out of every sum.

The mesh's modes are spread as follows, per atom of the crystal. Each mode is divided among the elements by their shares of its kinetic energy.

| Frequency (THz) | All | Cl | Zn | Dy | Bi |
| --- | --- | --- | --- | --- | --- |
| 0.00 to 0.32 | 0.0062 | 0.0021 | 0.0004 | 0.0007 | 0.0030 |
| 0.32 to 0.64 | 0.0306 | 0.0081 | 0.0022 | 0.0025 | 0.0178 |
| 0.64 to 0.96 | 0.0756 | 0.0209 | 0.0051 | 0.0053 | 0.0443 |
| 0.96 to 1.27 | 0.1345 | 0.0345 | 0.0083 | 0.0091 | 0.0825 |
| 1.27 to 1.59 | 0.1166 | 0.0350 | 0.0145 | 0.0156 | 0.0515 |
| 1.59 to 1.91 | 0.1282 | 0.0439 | 0.0181 | 0.0332 | 0.0330 |
| 1.91 to 2.23 | 0.1024 | 0.0503 | 0.0191 | 0.0105 | 0.0226 |
| 2.23 to 2.55 | 0.1260 | 0.0765 | 0.0101 | 0.0128 | 0.0267 |
| 2.55 to 2.87 | 0.1318 | 0.0831 | 0.0111 | 0.0140 | 0.0235 |
| 2.87 to 3.18 | 0.1291 | 0.0863 | 0.0097 | 0.0132 | 0.0199 |
| 3.18 to 3.50 | 0.1241 | 0.0893 | 0.0100 | 0.0148 | 0.0100 |
| 3.50 to 3.82 | 0.1274 | 0.1014 | 0.0056 | 0.0140 | 0.0065 |
| 3.82 to 4.14 | 0.1109 | 0.0952 | 0.0053 | 0.0050 | 0.0054 |
| 4.14 to 4.46 | 0.1489 | 0.1318 | 0.0066 | 0.0058 | 0.0047 |
| 4.46 to 4.78 | 0.1078 | 0.0976 | 0.0015 | 0.0046 | 0.0041 |
| 4.78 to 5.09 | 0.1187 | 0.1101 | 0.0003 | 0.0041 | 0.0042 |
| 5.09 to 5.41 | 0.1049 | 0.0967 | 0.0001 | 0.0047 | 0.0033 |
| 5.41 to 5.73 | 0.0932 | 0.0881 | 0.0001 | 0.0023 | 0.0027 |
| 5.73 to 6.05 | 0.0803 | 0.0755 | 0.0006 | 0.0020 | 0.0021 |
| 6.05 to 6.37 | 0.0983 | 0.0921 | 0.0001 | 0.0048 | 0.0013 |
| 6.37 to 6.69 | 0.1034 | 0.0967 | 0.0002 | 0.0049 | 0.0016 |
| 6.69 to 7.00 | 0.0836 | 0.0768 | 0.0023 | 0.0024 | 0.0021 |
| 7.00 to 7.32 | 0.1423 | 0.1255 | 0.0091 | 0.0032 | 0.0044 |
| 7.32 to 7.64 | 0.1355 | 0.1134 | 0.0130 | 0.0058 | 0.0033 |
| 7.64 to 7.96 | 0.1034 | 0.0843 | 0.0137 | 0.0022 | 0.0033 |
| 7.96 to 8.28 | 0.1034 | 0.0865 | 0.0112 | 0.0008 | 0.0049 |
| 8.28 to 8.60 | 0.0898 | 0.0793 | 0.0045 | 0.0008 | 0.0052 |
| 8.60 to 8.91 | 0.0868 | 0.0765 | 0.0056 | 0.0004 | 0.0043 |
| 8.91 to 9.23 | 0.0420 | 0.0333 | 0.0080 | 0.0001 | 0.0006 |
| 9.23 to 9.55 | 0.0117 | 0.0083 | 0.0033 | 0.0000 | 0.0001 |

#### Heat capacity and entropy

With x = hν/kT, a mode adds k·x²eˣ/(eˣ − 1)² to the heat capacity, k[x/(eˣ − 1) − ln(1 − e⁻ˣ)] to the entropy, and hν/2 + kT ln(1 − e⁻ˣ) to the free energy. These are averaged over the mesh, and given per atom. The mean square frequency is 27.74 THz², which corresponds to a Debye temperature of (h/k)·√(5⟨ν²⟩/3) = 326 K.

| T (K) | Free energy (meV) | Energy (meV) | Entropy (k) | Cv (k) | Cv (J/(g K)) |
| --- | --- | --- | --- | --- | --- |
| 0 | 28.99 | 28.99 | 0.0000 | 0.0000 | 0.0000 |
| 30 | 28.71 | 29.53 | 0.3137 | 0.5492 | 0.0661 |
| 40 | 28.36 | 30.11 | 0.5068 | 0.8043 | 0.0968 |
| 50 | 27.84 | 30.91 | 0.7129 | 1.0505 | 0.1265 |
| 75 | 25.73 | 33.77 | 1.2445 | 1.5853 | 0.1909 |
| 100 | 22.49 | 37.64 | 1.7576 | 1.9769 | 0.2380 |
| 125 | 18.19 | 42.20 | 2.2295 | 2.2457 | 0.2704 |
| 150 | 12.92 | 47.25 | 2.6562 | 2.4289 | 0.2925 |
| 200 | −0.16 | 58.24 | 3.3883 | 2.6467 | 0.3187 |
| 250 | −16.10 | 69.91 | 3.9926 | 2.7624 | 0.3326 |
| 300 | −34.43 | 81.97 | 4.5027 | 2.8299 | 0.3407 |
| 350 | −54.80 | 94.27 | 4.9423 | 2.8723 | 0.3458 |
| 400 | −76.94 | 106.71 | 5.3278 | 2.9005 | 0.3492 |
| 450 | −100.65 | 119.25 | 5.6707 | 2.9202 | 0.3516 |
| 500 | −125.76 | 131.86 | 5.9791 | 2.9345 | 0.3533 |
| 600 | −179.66 | 157.24 | 6.5160 | 2.9533 | 0.3556 |
| 700 | −237.83 | 182.74 | 6.9721 | 2.9648 | 0.3570 |
| 800 | −299.65 | 208.32 | 7.3685 | 2.9722 | 0.3579 |
| 900 | −364.69 | 233.96 | 7.7189 | 2.9774 | 0.3585 |
| 1000 | −432.58 | 259.63 | 8.0328 | 2.9811 | 0.3589 |

#### Stiffness

The cell was strained by ±0.6% in each of the six Voigt directions, with shears as engineering strains, and its atoms were relaxed each time. x, y and z are the Cartesian axes in which the conventional cell's unit vectors are a = (−1.000, 0.000, 0.002), b = (0.001, −1.000, 0.000), c = (−0.003, −0.320, 0.947). Stresses are in GPa, and positive in tension.

| Strain | xx | yy | zz | yz | xz | xy | Energy (meV/atom) | Largest shift (Å) |
| --- | --- | --- | --- | --- | --- | --- | --- | --- |
| +xx | 0.312 | 0.056 | 0.059 | −0.004 | 0.005 | −0.002 | 0.155 | 0.029 |
| −xx | −0.325 | −0.057 | −0.061 | 0.002 | −0.005 | 0.002 | 0.160 | 0.033 |
| +yy | 0.054 | 0.164 | 0.101 | −0.068 | 0.003 | −0.001 | 0.082 | 0.046 |
| −yy | −0.058 | −0.179 | −0.112 | 0.074 | −0.002 | 0.000 | 0.086 | 0.039 |
| +zz | 0.057 | 0.104 | 0.116 | −0.021 | 0.003 | −0.001 | 0.058 | 0.026 |
| −zz | −0.063 | −0.110 | −0.126 | 0.021 | −0.003 | 0.000 | 0.062 | 0.026 |
| +yz | −0.004 | −0.074 | −0.021 | 0.090 | −0.002 | 0.000 | 0.046 | 0.023 |
| −yz | 0.002 | 0.069 | 0.020 | −0.089 | 0.002 | 0.000 | 0.043 | 0.023 |
| +xz | 0.004 | 0.002 | 0.001 | −0.002 | 0.061 | −0.033 | 0.032 | 0.015 |
| −xz | −0.006 | −0.004 | −0.004 | 0.002 | −0.061 | 0.033 | 0.032 | 0.015 |
| +xy | −0.003 | −0.001 | −0.001 | 0.000 | −0.033 | 0.075 | 0.039 | 0.024 |
| −xy | 0.001 | 0.000 | 0.000 | 0.000 | 0.033 | −0.075 | 0.039 | 0.024 |

Each column of the stiffness is the difference between two such stresses over 0.012. So C₁₁ = (0.312 − (−0.325))/0.012 = 53.1 GPa. Making the matrix symmetric and giving it the relaxed structure's symmetry changes no entry by more than 0.1 GPa.

| C (GPa) | xx | yy | zz | yz | xz | xy |
| --- | --- | --- | --- | --- | --- | --- |
| xx | 53.1 | 9.4 | 10.0 | −0.5 | 0.8 | −0.4 |
| yy | 9.4 | 28.6 | 17.8 | −11.8 | 0.4 | −0.1 |
| zz | 10.0 | 17.8 | 20.2 | −3.4 | 0.4 | −0.1 |
| yz | −0.5 | −11.8 | −3.4 | 14.9 | −0.3 | 0.0 |
| xz | 0.8 | 0.4 | 0.4 | −0.3 | 10.2 | −5.4 |
| xy | −0.4 | −0.1 | −0.1 | 0.0 | −5.4 | 12.5 |

Its least eigenvalue is 3.5 GPa, so it resists every strain. Its inverse is the compliance S, and one over the sum of S's upper left nine entries is the static bulk modulus under even pressure, 16.0 GPa.

#### Grüneisen parameters

The force constants were calculated again in each of the twelve strained cells. A mode with eigenvector e and angular frequency ω then has γᵢ = −⟨e|∂D/∂εᵢ|e⟩/(2ω²) = −∂ln ω/∂εᵢ, where D is the dynamical matrix, and its volume parameter is the mean of γ along x, y and z. The optical modes at Γ are these. Modes within 0.005 THz share their mean. No separate long-range electric term is added to the phonons, so the splitting of longitudinal from transverse optical modes is missing at Γ and rough near it.

| Mode | THz | Mostly | γ xx | γ yy | γ zz | γ volume |
| --- | --- | --- | --- | --- | --- | --- |
| 4 | 0.32 | Cl 38% | 0.64 | 2.42 | 8.33 | 3.80 |
| 5 | 0.53 | Cl 42% | 0.53 | 1.99 | 4.36 | 2.29 |
| 6 | 0.61 | Bi 63% | −3.28 | 1.34 | 2.43 | 0.16 |
| 7 | 0.61 | Bi 50% | −3.28 | 1.34 | 2.43 | 0.16 |
| 8 | 0.70 | Bi 52% | 0.81 | 4.26 | 1.49 | 2.19 |
| 9 | 0.71 | Bi 60% | 0.49 | 0.46 | 1.46 | 0.80 |
| 10 | 0.72 | Bi 64% | −4.22 | 2.86 | 3.10 | 0.58 |
| 11 | 0.74 | Bi 67% | −2.54 | 1.36 | 1.83 | 0.22 |
| 12 | 0.74 | Bi 41% | −2.54 | 1.36 | 1.83 | 0.22 |
| 13 | 0.76 | Bi 44% | −3.10 | 1.95 | 1.49 | 0.11 |
| 14 | 0.78 | Bi 52% | −0.35 | 2.65 | 2.43 | 1.58 |
| 15 | 0.82 | Bi 41% | −2.57 | 1.39 | 1.86 | 0.23 |
| 16 | 0.87 | Bi 47% | −0.44 | 3.22 | 4.19 | 2.33 |
| 17 | 0.88 | Bi 54% | −0.44 | 3.22 | 4.19 | 2.33 |
| 18 | 0.92 | Bi 47% | 0.83 | 2.64 | 3.26 | 2.24 |
| 19 | 0.92 | Bi 48% | 0.83 | 2.64 | 3.26 | 2.24 |
| 20 | 1.01 | Bi 48% | 1.13 | 2.01 | 3.60 | 2.25 |
| 21 | 1.07 | Cl 37% | 0.83 | 2.59 | 4.46 | 2.63 |
| 22 | 1.10 | Bi 45% | −1.02 | 1.04 | 1.07 | 0.36 |
| 23 | 1.10 | Zn 46% | −0.39 | 1.06 | 1.40 | 0.69 |
| 24 | 1.14 | Bi 56% | −2.40 | −1.44 | −0.34 | −1.39 |
| 25 | 1.21 | Bi 49% | 2.04 | 3.73 | 4.21 | 3.33 |
| 26 | 1.25 | Bi 64% | 1.54 | 2.64 | 2.79 | 2.32 |
| 27 | 1.27 | Bi 35% | 0.86 | 1.78 | 2.97 | 1.87 |
| 28 | 1.30 | Bi 45% | 0.81 | 1.95 | 2.44 | 1.73 |
| 29 | 1.33 | Zn 44% | 0.63 | 0.72 | 1.67 | 1.01 |
| 30 | 1.36 | Cl 37% | 1.58 | 2.11 | 3.21 | 2.30 |
| 31 | 1.39 | Bi 60% | −0.08 | 0.89 | 1.12 | 0.64 |
| 32 | 1.50 | Bi 37% | −0.01 | 1.06 | 1.16 | 0.74 |
| 33 | 1.54 | Cl 36% | 1.33 | 1.86 | 1.73 | 1.64 |
| 34 | 1.57 | Cl 47% | 0.85 | 1.65 | 0.97 | 1.16 |
| 35 | 1.62 | Cl 35% | 1.78 | 1.50 | 2.06 | 1.78 |
| 36 | 1.67 | Bi 45% | 1.04 | 3.46 | 2.92 | 2.48 |
| 37 | 1.73 | Dy 42% | 0.61 | 1.23 | 1.18 | 1.00 |
| 38 | 1.80 | Dy 49% | 0.05 | 0.47 | 0.51 | 0.34 |
| 39 | 1.83 | Dy 62% | 0.90 | 0.31 | 0.69 | 0.63 |
| 40 | 1.87 | Cl 37% | 1.11 | 1.11 | 1.72 | 1.31 |
| 41 | 2.06 | Bi 48% | 0.36 | 3.69 | 2.87 | 2.31 |
| 42 | 2.17 | Cl 66% | −0.60 | 1.68 | 1.38 | 0.82 |
| 43 | 2.19 | Cl 77% | −3.92 | 0.31 | 0.62 | −1.00 |
| 44 | 2.26 | Bi 43% | 0.06 | 2.75 | 1.68 | 1.50 |
| 45 | 2.29 | Cl 78% | 0.13 | 1.25 | 0.78 | 0.72 |
| 46 | 2.33 | Cl 45% | −0.41 | 2.72 | 1.64 | 1.32 |
| 47 | 2.34 | Cl 66% | −2.15 | 1.43 | 1.29 | 0.19 |
| 48 | 2.45 | Cl 85% | −0.74 | 0.49 | 0.64 | 0.13 |
| 49 | 2.47 | Cl 83% | 0.01 | 0.67 | 0.77 | 0.49 |
| 50 | 2.51 | Cl 76% | 0.09 | 1.79 | 1.56 | 1.15 |
| 51 | 2.56 | Cl 79% | 0.01 | 0.59 | 0.69 | 0.43 |
| 52 | 2.57 | Cl 65% | −1.01 | 2.05 | 1.24 | 0.76 |
| 53 | 2.59 | Cl 60% | −0.05 | 2.48 | 1.34 | 1.26 |
| 54 | 2.60 | Cl 74% | −0.33 | 0.55 | 0.51 | 0.24 |
| 55 | 2.73 | Cl 87% | −0.63 | 1.70 | 1.37 | 0.81 |
| 56 | 2.76 | Cl 84% | −0.90 | 1.68 | 1.59 | 0.79 |
| 57 | 2.85 | Cl 86% | −0.23 | 1.09 | 1.05 | 0.64 |
| 58 | 2.94 | Cl 67% | 0.98 | 1.19 | 1.30 | 1.15 |
| 59 | 3.00 | Cl 87% | −1.12 | 1.82 | 1.35 | 0.68 |
| 60 | 3.02 | Cl 72% | −1.59 | −1.07 | −0.32 | −0.99 |
| 61 | 3.12 | Cl 81% | 0.36 | 2.88 | 1.95 | 1.73 |
| 62 | 3.15 | Cl 75% | −0.21 | 1.94 | 1.45 | 1.06 |
| 63 | 3.16 | Cl 55% | −0.28 | 2.36 | 1.49 | 1.19 |
| 64 | 3.21 | Cl 68% | −0.34 | 2.44 | 1.36 | 1.16 |
| 65 | 3.29 | Cl 78% | 0.69 | 0.23 | 0.48 | 0.47 |
| 66 | 3.31 | Cl 74% | −0.30 | 0.91 | 0.68 | 0.43 |
| 67 | 3.38 | Cl 68% | 0.63 | 1.31 | 1.01 | 0.98 |
| 68 | 3.44 | Cl 93% | 1.96 | 1.68 | 1.26 | 1.63 |
| 69 | 3.50 | Cl 80% | 0.94 | 1.04 | 0.76 | 0.91 |
| 70 | 3.54 | Cl 76% | 1.02 | 0.61 | 0.59 | 0.74 |
| 71 | 3.60 | Cl 90% | 0.60 | 1.36 | 1.13 | 1.03 |
| 72 | 3.63 | Cl 87% | 1.13 | 1.09 | 0.91 | 1.04 |
| 73 | 3.67 | Cl 81% | 0.12 | 1.27 | 1.10 | 0.83 |
| 74 | 3.71 | Cl 90% | 0.07 | 0.93 | 1.22 | 0.74 |
| 75 | 3.77 | Cl 88% | 0.95 | 1.50 | 1.20 | 1.22 |
| 76 | 3.81 | Cl 89% | 0.81 | 1.41 | 0.90 | 1.04 |
| 77 | 3.83 | Cl 89% | 0.57 | 1.46 | 1.26 | 1.10 |
| 78 | 3.88 | Cl 85% | 0.37 | 1.24 | 0.95 | 0.85 |
| 79 | 3.98 | Cl 92% | 0.79 | 0.81 | 0.79 | 0.80 |
| 80 | 4.01 | Cl 95% | 1.55 | 0.99 | 0.88 | 1.14 |
| 81 | 4.06 | Cl 83% | 0.11 | 1.77 | 1.44 | 1.11 |
| 82 | 4.13 | Cl 93% | 0.13 | 1.91 | 1.49 | 1.18 |
| 83 | 4.16 | Cl 80% | 0.04 | 1.55 | 1.04 | 0.87 |
| 84 | 4.18 | Cl 84% | 0.21 | 1.20 | 1.01 | 0.81 |
| 85 | 4.26 | Cl 93% | 0.47 | 1.63 | 1.49 | 1.20 |
| 86 | 4.31 | Cl 89% | −0.05 | 1.72 | 1.09 | 0.92 |
| 87 | 4.32 | Cl 84% | 0.85 | 1.21 | 0.83 | 0.96 |
| 88 | 4.35 | Cl 85% | 1.46 | 1.30 | 0.93 | 1.23 |
| 89 | 4.40 | Cl 94% | 1.41 | 2.13 | 1.40 | 1.65 |
| 90 | 4.43 | Cl 88% | 1.37 | 1.53 | 1.15 | 1.35 |
| 91 | 4.48 | Cl 76% | 0.41 | 0.70 | 0.46 | 0.52 |
| 92 | 4.51 | Cl 85% | 1.21 | 1.60 | 1.06 | 1.29 |
| 93 | 4.58 | Cl 91% | 2.01 | 1.70 | 1.36 | 1.69 |
| 94 | 4.59 | Cl 83% | 0.46 | 2.68 | 1.59 | 1.58 |
| 95 | 4.74 | Cl 98% | 0.89 | 1.79 | 1.57 | 1.42 |
| 96 | 4.83 | Cl 97% | 2.13 | 1.79 | 1.35 | 1.76 |
| 97 | 4.87 | Cl 97% | 1.31 | 1.78 | 1.28 | 1.46 |
| 98 | 4.87 | Cl 97% | 2.30 | 1.70 | 1.24 | 1.75 |
| 99 | 4.93 | Cl 94% | 2.30 | 0.91 | 0.96 | 1.39 |
| 100 | 4.97 | Cl 93% | 2.28 | 2.26 | 1.52 | 2.02 |
| 101 | 5.00 | Cl 93% | 0.97 | 1.76 | 1.25 | 1.33 |
| 102 | 5.05 | Cl 95% | 1.73 | 1.19 | 0.98 | 1.30 |
| 103 | 5.07 | Cl 96% | 1.31 | 1.25 | 0.96 | 1.17 |
| 104 | 5.10 | Cl 97% | 2.33 | 1.50 | 1.32 | 1.71 |
| 105 | 5.16 | Cl 96% | 1.52 | 1.41 | 1.11 | 1.35 |
| 106 | 5.19 | Cl 96% | 1.11 | 1.64 | 1.29 | 1.34 |
| 107 | 5.21 | Cl 96% | 1.69 | 1.71 | 1.36 | 1.59 |
| 108 | 5.25 | Cl 94% | 1.20 | 1.61 | 1.05 | 1.29 |
| 109 | 5.32 | Cl 97% | 1.73 | 1.39 | 1.16 | 1.43 |
| 110 | 5.34 | Cl 97% | 2.16 | 1.32 | 1.01 | 1.50 |
| 111 | 5.35 | Cl 95% | 2.18 | 1.11 | 1.18 | 1.49 |
| 112 | 5.39 | Cl 98% | 1.33 | 1.04 | 0.93 | 1.10 |
| 113 | 5.41 | Cl 97% | 2.05 | 0.96 | 0.90 | 1.30 |
| 114 | 5.43 | Cl 98% | 1.62 | 0.94 | 0.64 | 1.07 |
| 115 | 5.58 | Cl 96% | 2.56 | 1.25 | 1.07 | 1.62 |
| 116 | 5.62 | Cl 97% | 1.59 | 1.33 | 1.13 | 1.35 |
| 117 | 5.79 | Cl 93% | 0.13 | 1.13 | 0.69 | 0.65 |
| 118 | 5.87 | Cl 92% | 0.42 | 0.48 | 0.55 | 0.49 |
| 119 | 6.03 | Cl 96% | 0.44 | 1.07 | 0.73 | 0.75 |
| 120 | 6.06 | Cl 96% | 0.45 | 1.51 | 0.87 | 0.94 |
| 121 | 6.15 | Cl 92% | 1.01 | 0.76 | 0.76 | 0.84 |
| 122 | 6.20 | Cl 91% | 1.10 | 0.86 | 0.56 | 0.84 |
| 123 | 6.26 | Cl 92% | 0.96 | 0.98 | 0.59 | 0.84 |
| 124 | 6.29 | Cl 96% | 1.02 | 0.64 | 0.57 | 0.74 |
| 125 | 6.30 | Cl 93% | 0.80 | 1.07 | 0.73 | 0.86 |
| 126 | 6.35 | Cl 91% | 1.12 | 0.50 | 0.45 | 0.69 |
| 127 | 6.40 | Cl 90% | 1.19 | 0.58 | 0.47 | 0.74 |
| 128 | 6.45 | Cl 90% | 1.09 | 0.48 | 0.43 | 0.67 |
| 129 | 6.45 | Cl 90% | 0.93 | 0.51 | 0.54 | 0.66 |
| 130 | 6.50 | Cl 90% | 1.07 | 0.57 | 0.33 | 0.65 |
| 131 | 6.56 | Cl 95% | 0.40 | 0.89 | 0.51 | 0.60 |
| 132 | 6.61 | Cl 92% | 0.35 | 0.02 | 0.22 | 0.20 |
| 133 | 6.65 | Cl 85% | 0.91 | 0.44 | 0.29 | 0.55 |
| 134 | 6.68 | Cl 86% | 0.36 | −0.53 | −0.13 | −0.10 |
| 135 | 6.86 | Cl 95% | 1.32 | 0.53 | 0.46 | 0.77 |
| 136 | 6.93 | Cl 91% | −0.11 | −0.36 | −0.05 | −0.17 |
| 137 | 6.96 | Cl 92% | −0.28 | −0.75 | −0.30 | −0.45 |
| 138 | 6.99 | Cl 89% | 1.29 | 0.21 | 0.30 | 0.60 |
| 139 | 7.07 | Cl 94% | −0.05 | 0.14 | 0.08 | 0.06 |
| 140 | 7.12 | Cl 93% | −0.08 | −0.27 | −0.04 | −0.13 |
| 141 | 7.14 | Cl 89% | 0.51 | 0.05 | 0.14 | 0.23 |
| 142 | 7.18 | Cl 85% | 0.93 | −0.07 | 0.10 | 0.32 |
| 143 | 7.23 | Cl 87% | 0.38 | −0.31 | −0.10 | −0.01 |
| 144 | 7.28 | Cl 86% | 0.02 | −0.80 | −0.31 | −0.36 |
| 145 | 7.31 | Cl 93% | −0.18 | −0.18 | −0.05 | −0.14 |
| 146 | 7.44 | Cl 72% | 1.69 | 0.20 | 0.20 | 0.70 |
| 147 | 7.48 | Cl 89% | −0.64 | −0.48 | −0.13 | −0.42 |
| 148 | 7.54 | Cl 83% | 0.83 | 0.22 | 0.38 | 0.48 |
| 149 | 7.58 | Cl 85% | 0.50 | 0.24 | 0.25 | 0.33 |
| 150 | 7.63 | Cl 74% | 1.40 | 0.62 | 0.67 | 0.90 |
| 151 | 7.65 | Cl 87% | 1.08 | 0.12 | 0.15 | 0.45 |
| 152 | 7.65 | Cl 72% | 1.08 | 0.12 | 0.15 | 0.45 |
| 153 | 7.70 | Cl 82% | 0.05 | 0.18 | 0.31 | 0.18 |
| 154 | 7.72 | Cl 84% | 0.11 | 0.41 | 0.30 | 0.27 |
| 155 | 7.74 | Cl 85% | 0.81 | 0.47 | 0.44 | 0.57 |
| 156 | 7.74 | Cl 79% | 1.24 | 0.31 | 0.52 | 0.69 |
| 157 | 7.77 | Cl 87% | −0.07 | 0.16 | 0.16 | 0.08 |
| 158 | 7.87 | Cl 76% | 0.24 | 0.55 | 0.43 | 0.41 |
| 159 | 7.93 | Cl 83% | −0.33 | 0.12 | 0.17 | −0.01 |
| 160 | 7.96 | Cl 74% | −0.16 | 0.30 | 0.17 | 0.10 |
| 161 | 8.00 | Cl 76% | 0.06 | 0.08 | 0.10 | 0.08 |
| 162 | 8.09 | Cl 88% | −0.53 | −0.07 | 0.11 | −0.16 |
| 163 | 8.13 | Cl 83% | −0.34 | 0.31 | 0.29 | 0.09 |
| 164 | 8.22 | Cl 91% | −0.40 | 0.01 | 0.07 | −0.11 |
| 165 | 8.31 | Cl 87% | −0.69 | −0.57 | −0.22 | −0.50 |
| 166 | 8.39 | Cl 84% | −0.49 | 0.01 | 0.06 | −0.14 |
| 167 | 8.41 | Cl 86% | 0.19 | 0.56 | 0.44 | 0.40 |
| 168 | 8.44 | Cl 87% | 0.06 | 0.49 | 0.30 | 0.29 |
| 169 | 8.53 | Cl 88% | −0.12 | 0.24 | 0.25 | 0.13 |
| 170 | 8.57 | Cl 88% | −0.03 | 0.47 | 0.39 | 0.28 |
| 171 | 8.60 | Cl 81% | −0.16 | −0.10 | 0.15 | −0.04 |
| 172 | 8.63 | Cl 79% | 0.06 | 0.24 | 0.21 | 0.17 |
| 173 | 8.71 | Cl 88% | 0.06 | 0.47 | 0.30 | 0.28 |
| 174 | 8.71 | Cl 91% | 0.31 | 0.89 | 0.53 | 0.58 |
| 175 | 8.78 | Cl 84% | −0.28 | −0.04 | 0.08 | −0.08 |
| 176 | 8.79 | Cl 92% | 0.25 | 0.85 | 0.51 | 0.54 |
| 177 | 8.88 | Cl 83% | −0.22 | 0.39 | 0.29 | 0.15 |
| 178 | 8.99 | Cl 75% | −0.10 | 0.37 | 0.26 | 0.18 |
| 179 | 9.13 | Cl 78% | −0.03 | 0.57 | 0.31 | 0.28 |
| 180 | 9.54 | Cl 68% | −0.04 | 0.22 | 0.07 | 0.08 |

Over the whole mesh, with the branches numbered by frequency at each wave vector:

| Branch | Range (THz) | Mean γ | Its standard deviation | Heat capacity at 300 K (k) | Mostly |
| --- | --- | --- | --- | --- | --- |
| 1 | 0.49i to 0.70 | −2.13 | 6.84 | 0.875 | Bi 74% |
| 2 | 0.26i to 0.94 | 1.57 | 3.37 | 0.943 | Bi 65% |
| 3 | 0.13 to 0.97 | 2.04 | 3.88 | 0.999 | Bi 66% |
| 4 | 0.26 to 1.07 | 1.94 | 1.58 | 0.998 | Bi 65% |
| 5 | 0.38 to 1.09 | 1.83 | 0.96 | 0.998 | Bi 63% |
| 6 | 0.44 to 1.12 | 1.75 | 0.99 | 0.998 | Bi 65% |
| 7 | 0.51 to 1.14 | 1.70 | 0.85 | 0.998 | Bi 65% |
| 8 | 0.57 to 1.19 | 1.51 | 0.93 | 0.998 | Bi 66% |
| 9 | 0.62 to 1.22 | 1.46 | 0.91 | 0.998 | Bi 66% |
| 10 | 0.64 to 1.25 | 1.39 | 0.94 | 0.998 | Bi 68% |
| 11 | 0.68 to 1.35 | 1.74 | 0.48 | 0.997 | Bi 62% |
| 12 | 0.71 to 1.43 | 1.60 | 0.70 | 0.997 | Bi 54% |
| 13 | 0.76 to 1.48 | 1.42 | 0.75 | 0.997 | Bi 53% |
| 14 | 0.79 to 1.54 | 1.44 | 0.69 | 0.996 | Bi 52% |
| 15 | 0.83 to 1.68 | 1.19 | 0.96 | 0.996 | Bi 40% |
| 16 | 0.88 to 1.71 | 1.25 | 0.82 | 0.996 | Bi 35% |
| 17 | 0.90 to 1.75 | 1.34 | 0.83 | 0.996 | Cl 35% |
| 18 | 0.93 to 1.77 | 1.41 | 0.66 | 0.996 | Bi 37% |
| 19 | 0.96 to 1.82 | 1.39 | 0.57 | 0.995 | Bi 36% |
| 20 | 0.99 to 1.83 | 1.51 | 0.68 | 0.995 | Bi 36% |
| 21 | 1.07 to 1.85 | 1.28 | 0.66 | 0.995 | Cl 34% |
| 22 | 1.11 to 1.87 | 1.08 | 0.62 | 0.994 | Cl 33% |
| 23 | 1.13 to 1.89 | 1.13 | 0.50 | 0.994 | Cl 35% |
| 24 | 1.16 to 1.94 | 1.19 | 0.54 | 0.994 | Cl 37% |
| 25 | 1.19 to 1.99 | 1.15 | 0.58 | 0.994 | Cl 38% |
| 26 | 1.23 to 2.12 | 1.26 | 0.49 | 0.993 | Cl 42% |
| 27 | 1.26 to 2.16 | 1.27 | 0.43 | 0.993 | Cl 43% |
| 28 | 1.29 to 2.18 | 1.11 | 0.38 | 0.993 | Cl 47% |
| 29 | 1.32 to 2.19 | 1.10 | 0.50 | 0.992 | Cl 44% |
| 30 | 1.34 to 2.24 | 1.06 | 0.40 | 0.992 | Cl 50% |
| 31 | 1.37 to 2.27 | 1.14 | 0.28 | 0.992 | Cl 52% |
| 32 | 1.47 to 2.30 | 1.36 | 0.44 | 0.991 | Cl 52% |
| 33 | 1.52 to 2.33 | 1.30 | 0.31 | 0.991 | Cl 50% |
| 34 | 1.57 to 2.37 | 1.29 | 0.35 | 0.991 | Cl 51% |
| 35 | 1.63 to 2.40 | 1.37 | 0.32 | 0.991 | Cl 49% |
| 36 | 1.68 to 2.46 | 1.16 | 0.43 | 0.990 | Cl 48% |
| 37 | 1.75 to 2.49 | 1.36 | 0.52 | 0.990 | Cl 48% |
| 38 | 1.81 to 2.54 | 1.12 | 0.37 | 0.989 | Cl 46% |
| 39 | 1.83 to 2.57 | 1.24 | 0.51 | 0.989 | Cl 45% |
| 40 | 1.87 to 2.62 | 1.11 | 0.31 | 0.988 | Cl 47% |
| 41 | 1.94 to 2.65 | 1.25 | 0.58 | 0.988 | Cl 48% |
| 42 | 2.04 to 2.71 | 1.06 | 0.42 | 0.987 | Cl 48% |
| 43 | 2.13 to 2.74 | 1.04 | 0.38 | 0.987 | Cl 53% |
| 44 | 2.23 to 2.77 | 0.89 | 0.60 | 0.986 | Cl 59% |
| 45 | 2.29 to 2.81 | 0.83 | 0.26 | 0.986 | Cl 65% |
| 46 | 2.33 to 2.83 | 1.00 | 0.38 | 0.985 | Cl 60% |
| 47 | 2.37 to 2.86 | 0.97 | 0.47 | 0.985 | Cl 64% |
| 48 | 2.45 to 2.88 | 1.01 | 0.39 | 0.985 | Cl 60% |
| 49 | 2.48 to 2.94 | 0.94 | 0.39 | 0.984 | Cl 68% |
| 50 | 2.52 to 2.96 | 0.96 | 0.33 | 0.984 | Cl 71% |
| 51 | 2.57 to 2.98 | 0.92 | 0.27 | 0.983 | Cl 67% |
| 52 | 2.58 to 3.01 | 0.99 | 0.30 | 0.983 | Cl 65% |
| 53 | 2.61 to 3.05 | 1.00 | 0.39 | 0.982 | Cl 68% |
| 54 | 2.63 to 3.09 | 0.95 | 0.44 | 0.982 | Cl 67% |
| 55 | 2.74 to 3.13 | 1.04 | 0.35 | 0.981 | Cl 68% |
| 56 | 2.78 to 3.16 | 1.10 | 0.26 | 0.981 | Cl 68% |
| 57 | 2.85 to 3.20 | 1.07 | 0.30 | 0.980 | Cl 69% |
| 58 | 2.91 to 3.22 | 1.09 | 0.27 | 0.980 | Cl 69% |
| 59 | 2.98 to 3.26 | 1.08 | 0.20 | 0.979 | Cl 72% |
| 60 | 3.04 to 3.28 | 0.92 | 0.59 | 0.979 | Cl 75% |
| 61 | 3.08 to 3.31 | 1.14 | 0.21 | 0.978 | Cl 67% |
| 62 | 3.14 to 3.36 | 1.02 | 0.15 | 0.978 | Cl 70% |
| 63 | 3.17 to 3.39 | 1.06 | 0.14 | 0.977 | Cl 70% |
| 64 | 3.21 to 3.42 | 1.08 | 0.21 | 0.977 | Cl 69% |
| 65 | 3.28 to 3.51 | 1.02 | 0.30 | 0.975 | Cl 75% |
| 66 | 3.30 to 3.53 | 1.21 | 0.24 | 0.975 | Cl 79% |
| 67 | 3.36 to 3.57 | 1.16 | 0.18 | 0.974 | Cl 76% |
| 68 | 3.41 to 3.62 | 1.21 | 0.31 | 0.974 | Cl 77% |
| 69 | 3.50 to 3.67 | 1.30 | 0.40 | 0.973 | Cl 82% |
| 70 | 3.54 to 3.70 | 1.25 | 0.25 | 0.973 | Cl 79% |
| 71 | 3.61 to 3.72 | 1.19 | 0.43 | 0.972 | Cl 79% |
| 72 | 3.63 to 3.81 | 1.41 | 0.44 | 0.971 | Cl 83% |
| 73 | 3.66 to 3.84 | 1.28 | 0.52 | 0.971 | Cl 80% |
| 74 | 3.70 to 3.93 | 1.31 | 0.28 | 0.970 | Cl 78% |
| 75 | 3.74 to 4.00 | 1.06 | 0.21 | 0.969 | Cl 84% |
| 76 | 3.77 to 4.03 | 1.36 | 0.43 | 0.968 | Cl 87% |
| 77 | 3.82 to 4.06 | 0.98 | 0.38 | 0.967 | Cl 87% |
| 78 | 3.87 to 4.10 | 1.29 | 0.29 | 0.966 | Cl 84% |
| 79 | 3.92 to 4.13 | 1.37 | 0.35 | 0.966 | Cl 88% |
| 80 | 3.99 to 4.15 | 0.96 | 0.24 | 0.965 | Cl 84% |
| 81 | 4.06 to 4.22 | 1.18 | 0.14 | 0.964 | Cl 87% |
| 82 | 4.08 to 4.25 | 0.96 | 0.27 | 0.964 | Cl 85% |
| 83 | 4.13 to 4.27 | 1.03 | 0.24 | 0.963 | Cl 86% |
| 84 | 4.18 to 4.29 | 1.15 | 0.29 | 0.963 | Cl 85% |
| 85 | 4.21 to 4.33 | 1.31 | 0.25 | 0.962 | Cl 89% |
| 86 | 4.23 to 4.34 | 1.33 | 0.22 | 0.961 | Cl 89% |
| 87 | 4.28 to 4.38 | 1.29 | 0.19 | 0.961 | Cl 90% |
| 88 | 4.31 to 4.44 | 1.29 | 0.25 | 0.960 | Cl 89% |
| 89 | 4.39 to 4.47 | 1.39 | 0.19 | 0.959 | Cl 92% |
| 90 | 4.42 to 4.50 | 1.32 | 0.23 | 0.959 | Cl 90% |
| 91 | 4.45 to 4.56 | 1.29 | 0.27 | 0.958 | Cl 89% |
| 92 | 4.48 to 4.64 | 1.32 | 0.15 | 0.957 | Cl 91% |
| 93 | 4.53 to 4.69 | 1.49 | 0.17 | 0.956 | Cl 89% |
| 94 | 4.58 to 4.72 | 1.42 | 0.19 | 0.955 | Cl 90% |
| 95 | 4.65 to 4.78 | 1.41 | 0.10 | 0.954 | Cl 94% |
| 96 | 4.69 to 4.83 | 1.37 | 0.17 | 0.953 | Cl 90% |
| 97 | 4.71 to 4.86 | 1.41 | 0.19 | 0.953 | Cl 93% |
| 98 | 4.74 to 4.89 | 1.42 | 0.10 | 0.952 | Cl 93% |
| 99 | 4.79 to 4.93 | 1.43 | 0.11 | 0.951 | Cl 94% |
| 100 | 4.84 to 4.98 | 1.47 | 0.12 | 0.950 | Cl 92% |
| 101 | 4.91 to 5.01 | 1.43 | 0.11 | 0.949 | Cl 93% |
| 102 | 4.97 to 5.06 | 1.42 | 0.10 | 0.948 | Cl 93% |
| 103 | 5.02 to 5.10 | 1.36 | 0.15 | 0.947 | Cl 93% |
| 104 | 5.06 to 5.16 | 1.36 | 0.11 | 0.946 | Cl 92% |
| 105 | 5.11 to 5.22 | 1.29 | 0.16 | 0.945 | Cl 92% |
| 106 | 5.12 to 5.29 | 1.30 | 0.10 | 0.944 | Cl 92% |
| 107 | 5.17 to 5.34 | 1.36 | 0.12 | 0.943 | Cl 91% |
| 108 | 5.20 to 5.38 | 1.31 | 0.14 | 0.942 | Cl 91% |
| 109 | 5.28 to 5.45 | 1.30 | 0.17 | 0.941 | Cl 93% |
| 110 | 5.33 to 5.51 | 1.33 | 0.13 | 0.939 | Cl 94% |
| 111 | 5.36 to 5.55 | 1.21 | 0.16 | 0.938 | Cl 94% |
| 112 | 5.38 to 5.61 | 1.17 | 0.19 | 0.937 | Cl 94% |
| 113 | 5.41 to 5.66 | 1.06 | 0.12 | 0.936 | Cl 95% |
| 114 | 5.43 to 5.73 | 1.13 | 0.11 | 0.935 | Cl 95% |
| 115 | 5.54 to 5.78 | 1.07 | 0.17 | 0.934 | Cl 95% |
| 116 | 5.58 to 5.82 | 1.05 | 0.22 | 0.933 | Cl 95% |
| 117 | 5.75 to 5.86 | 1.05 | 0.37 | 0.931 | Cl 94% |
| 118 | 5.80 to 5.91 | 0.80 | 0.22 | 0.930 | Cl 95% |
| 119 | 5.81 to 6.03 | 0.88 | 0.16 | 0.929 | Cl 94% |
| 120 | 5.88 to 6.13 | 0.86 | 0.10 | 0.927 | Cl 94% |
| 121 | 5.92 to 6.17 | 0.73 | 0.13 | 0.926 | Cl 91% |
| 122 | 6.08 to 6.21 | 0.62 | 0.16 | 0.923 | Cl 94% |
| 123 | 6.14 to 6.27 | 0.79 | 0.16 | 0.921 | Cl 94% |
| 124 | 6.25 to 6.31 | 0.82 | 0.13 | 0.920 | Cl 94% |
| 125 | 6.29 to 6.34 | 0.69 | 0.10 | 0.919 | Cl 94% |
| 126 | 6.31 to 6.38 | 0.72 | 0.08 | 0.918 | Cl 94% |
| 127 | 6.37 to 6.43 | 0.67 | 0.07 | 0.917 | Cl 94% |
| 128 | 6.40 to 6.47 | 0.66 | 0.07 | 0.916 | Cl 94% |
| 129 | 6.45 to 6.51 | 0.58 | 0.18 | 0.915 | Cl 93% |
| 130 | 6.49 to 6.58 | 0.52 | 0.15 | 0.914 | Cl 94% |
| 131 | 6.54 to 6.66 | 0.29 | 0.13 | 0.912 | Cl 94% |
| 132 | 6.59 to 6.74 | 0.05 | 0.17 | 0.910 | Cl 92% |
| 133 | 6.63 to 6.87 | 0.17 | 0.23 | 0.909 | Cl 91% |
| 134 | 6.67 to 6.91 | 0.03 | 0.45 | 0.907 | Cl 91% |
| 135 | 6.81 to 6.96 | 0.03 | 0.52 | 0.905 | Cl 93% |
| 136 | 6.87 to 6.99 | −0.10 | 0.23 | 0.904 | Cl 93% |
| 137 | 6.93 to 7.04 | 0.02 | 0.32 | 0.902 | Cl 91% |
| 138 | 6.97 to 7.07 | −0.08 | 0.36 | 0.901 | Cl 91% |
| 139 | 7.02 to 7.10 | 0.01 | 0.24 | 0.900 | Cl 92% |
| 140 | 7.09 to 7.13 | 0.35 | 0.25 | 0.899 | Cl 86% |
| 141 | 7.11 to 7.18 | 0.38 | 0.19 | 0.898 | Cl 86% |
| 142 | 7.15 to 7.21 | 0.23 | 0.19 | 0.897 | Cl 89% |
| 143 | 7.18 to 7.24 | 0.18 | 0.22 | 0.896 | Cl 88% |
| 144 | 7.22 to 7.28 | −0.04 | 0.47 | 0.895 | Cl 88% |
| 145 | 7.24 to 7.34 | 0.13 | 0.20 | 0.894 | Cl 88% |
| 146 | 7.28 to 7.48 | 0.31 | 0.32 | 0.892 | Cl 84% |
| 147 | 7.29 to 7.52 | 0.28 | 0.27 | 0.891 | Cl 84% |
| 148 | 7.33 to 7.56 | 0.44 | 0.18 | 0.890 | Cl 81% |
| 149 | 7.37 to 7.60 | 0.38 | 0.16 | 0.890 | Cl 83% |
| 150 | 7.38 to 7.63 | 0.40 | 0.17 | 0.889 | Cl 83% |
| 151 | 7.42 to 7.65 | 0.40 | 0.14 | 0.888 | Cl 84% |
| 152 | 7.46 to 7.67 | 0.39 | 0.14 | 0.887 | Cl 84% |
| 153 | 7.51 to 7.70 | 0.25 | 0.16 | 0.886 | Cl 88% |
| 154 | 7.52 to 7.72 | 0.27 | 0.19 | 0.885 | Cl 86% |
| 155 | 7.57 to 7.75 | 0.40 | 0.15 | 0.884 | Cl 83% |
| 156 | 7.62 to 7.78 | 0.41 | 0.15 | 0.883 | Cl 83% |
| 157 | 7.65 to 7.86 | 0.30 | 0.32 | 0.881 | Cl 82% |
| 158 | 7.68 to 7.91 | 0.30 | 0.25 | 0.880 | Cl 83% |
| 159 | 7.74 to 7.95 | 0.29 | 0.34 | 0.878 | Cl 80% |
| 160 | 7.82 to 8.01 | 0.37 | 0.27 | 0.876 | Cl 76% |
| 161 | 7.86 to 8.06 | 0.25 | 0.26 | 0.875 | Cl 76% |
| 162 | 8.01 to 8.11 | −0.18 | 0.33 | 0.872 | Cl 85% |
| 163 | 8.03 to 8.15 | 0.13 | 0.18 | 0.871 | Cl 85% |
| 164 | 8.05 to 8.22 | 0.16 | 0.17 | 0.870 | Cl 83% |
| 165 | 8.09 to 8.31 | 0.08 | 0.26 | 0.868 | Cl 83% |
| 166 | 8.11 to 8.38 | 0.07 | 0.23 | 0.867 | Cl 85% |
| 167 | 8.17 to 8.41 | 0.23 | 0.18 | 0.865 | Cl 85% |
| 168 | 8.23 to 8.48 | −0.12 | 0.23 | 0.863 | Cl 88% |
| 169 | 8.27 to 8.54 | −0.06 | 0.16 | 0.862 | Cl 89% |
| 170 | 8.36 to 8.58 | 0.18 | 0.17 | 0.860 | Cl 90% |
| 171 | 8.38 to 8.62 | 0.06 | 0.16 | 0.859 | Cl 90% |
| 172 | 8.50 to 8.66 | 0.04 | 0.11 | 0.856 | Cl 86% |
| 173 | 8.55 to 8.70 | 0.24 | 0.16 | 0.855 | Cl 91% |
| 174 | 8.59 to 8.74 | 0.26 | 0.14 | 0.853 | Cl 91% |
| 175 | 8.65 to 8.83 | 0.11 | 0.22 | 0.851 | Cl 89% |
| 176 | 8.71 to 8.92 | −0.06 | 0.17 | 0.850 | Cl 85% |
| 177 | 8.78 to 9.01 | 0.21 | 0.03 | 0.847 | Cl 86% |
| 178 | 8.85 to 9.11 | 0.27 | 0.06 | 0.844 | Cl 79% |
| 179 | 8.90 to 9.20 | 0.33 | 0.04 | 0.841 | Cl 80% |
| 180 | 9.11 to 9.55 | 0.14 | 0.05 | 0.833 | Cl 73% |

#### Expansion to first order

Warming at a fixed cell builds up a thermal pressure, positive in compression, whose slope with temperature is Σ c·γᵢ/V over the modes, where c is a mode's heat capacity. Letting the cell yield turns that into α = S·Σ c·γ/V. At 300 K, Cv = 2.8299 k per atom and V = 26.012 Å³ per atom, so Cv/V = 1.5020 MPa/K.

| Direction | γ, weighted by heat capacity | Thermal pressure's slope (MPa/K) | α (10⁻⁶/K) |
| --- | --- | --- | --- |
| xx | 0.820 | 1.232 | 10.67 |
| yy | 1.002 | 1.506 | 28.63 |
| zz | 0.928 | 1.394 | 40.56 |
| yz | −0.210 | −0.315 | 11.26 |
| xz | −0.006 | −0.009 | −2.85 |
| xy | 0.026 | 0.040 | 2.92 |

The first three add up to a volume coefficient of 79.9×10⁻⁶/K, and the shears are engineering strains. The tensor's principal values are 10.4, 26.6, 42.8×10⁻⁶/K. Zero-point motion alone swells the static cell by 0.66% in volume. The heat capacity at constant pressure adds T·V·α·C·α, which is 0.0618 k per atom at 300 K.

| T (K) | γ = αBV/Cv | α along a (10⁻⁶/K) | along b | along c | α volume | Volume over the static one (%) | Cp (J/(K mol of atoms)) |
| --- | --- | --- | --- | --- | --- | --- | --- |
| 30 | 1.485 | −1.71 | 9.97 | 13.70 | 27.07 | 0.692 | 4.573 |
| 40 | 1.329 | −0.27 | 12.99 | 17.55 | 35.46 | 0.724 | 6.701 |
| 50 | 1.228 | 1.33 | 15.58 | 20.83 | 42.81 | 0.763 | 8.759 |
| 75 | 1.074 | 4.75 | 20.34 | 26.63 | 56.49 | 0.888 | 13.245 |
| 100 | 0.989 | 6.92 | 23.26 | 30.02 | 64.85 | 1.041 | 16.549 |
| 125 | 0.939 | 8.24 | 25.08 | 32.06 | 69.98 | 1.210 | 18.835 |
| 150 | 0.909 | 9.06 | 26.24 | 33.34 | 73.24 | 1.389 | 20.411 |
| 200 | 0.876 | 9.97 | 27.57 | 34.79 | 76.92 | 1.766 | 22.323 |
| 250 | 0.860 | 10.42 | 28.24 | 35.52 | 78.79 | 2.156 | 23.385 |
| 300 | 0.850 | 10.67 | 28.63 | 35.94 | 79.86 | 2.552 | 24.043 |
| 350 | 0.845 | 10.83 | 28.87 | 36.20 | 80.52 | 2.954 | 24.491 |
| 400 | 0.841 | 10.93 | 29.03 | 36.37 | 80.96 | 3.357 | 24.821 |
| 450 | 0.839 | 11.00 | 29.14 | 36.49 | 81.26 | 3.763 | 25.079 |
| 500 | 0.837 | 11.05 | 29.22 | 36.57 | 81.48 | 4.170 | 25.291 |
| 600 | 0.834 | 11.12 | 29.33 | 36.69 | 81.77 | 4.986 | 25.634 |

Under 30 K the mesh is too coarse for the few modes that count. By 700 K the strain from warming has passed 1.7% in the mean or 3% in one direction, and a theory of first order gives no value.

#### The quasi-harmonic approximation over volume

At each of these volumes the cell's shape and the atoms were relaxed in the static potential, and the phonons were calculated again. Energies are in meV per atom, the static one being measured from the static minimum.

| Change (%) | Volume (Å³/atom) | Static energy | Static pressure (GPa) | Lowest mode (THz) | Mean (THz) | Phonons' free energy at 0 K | 300 K | 600 K | 900 K | In the fit |
| --- | --- | --- | --- | --- | --- | --- | --- | --- | --- | --- |
| −3.5 | 25.101 | 1.84 | 0.695 | 0.47i | 4.780 | 29.65 | −32.15 | −175.27 | −358.17 | yes |
| −2.0 | 25.492 | 0.56 | 0.363 | 0.48i | 4.732 | 29.35 | −33.14 | −177.18 | −361.00 | yes |
| −1.0 | 25.752 | 0.14 | 0.170 | 0.49i | 4.702 | 29.17 | −33.81 | −178.49 | −362.97 | yes |
| 0.0 | 26.012 | 0.00 | 0.000 | 0.49i | 4.673 | 28.99 | −34.44 | −179.69 | −364.74 | yes |
| 1.0 | 26.272 | 0.12 | −0.150 | 0.50i | 4.647 | 28.83 | −35.02 | −180.80 | −366.38 | yes |
| 2.0 | 26.532 | 0.48 | −0.281 | 0.51i | 4.625 | 28.69 | −35.50 | −181.73 | −367.75 | yes |
| 3.5 | 26.922 | 1.37 | −0.444 | 0.51i | 4.593 | 28.49 | −36.29 | −183.25 | −370.00 | no |
| 5.0 | 27.312 | 2.60 | −0.565 | 0.53i | 4.565 | 28.32 | −36.98 | −184.55 | −371.91 | no |
| 7.0 | 27.833 | 4.61 | −0.650 | 0.54i | 4.541 | 28.17 | −37.64 | −185.81 | −373.74 | no |
| 9.5 | 28.483 | 7.08 | −0.550 | 0.55i | 4.553 | 28.25 | −37.40 | −185.33 | −373.04 | no |

Modes that are imaginary or under 0.1 THz are left out of the sums, and take their entropy with them. So the fit uses the longest run of volumes round the static one in which a real lowest mode keeps a third of its frequency, the share that is left out changes by under 0.05%, the cell relaxed, and the results lie on smooth curves.

The static energy is fitted by a third-order Birch–Murnaghan curve, which gives the calculated pressures within 0.01 GPa, and the phonons' free energy by a parabola, which misses it at 300 K by at most 0.036 meV per atom. Their sum F is least at the equilibrium volume. There B = V·∂²F/∂V², α = (∂s/∂V)/B with s the entropy, and Cp = Cv + T·V·B·α².

| T (K) | Volume (Å³/atom) | B (GPa) | α volume (10⁻⁶/K) | The same to first order | Cp (J/(K mol of atoms)) |
| --- | --- | --- | --- | --- | --- |
| 0 | 26.1755 | 15.7 | 0.0 | 0.0 | 0.000 |
| 50 | 26.1977 | 15.5 | 35.4 | 42.8 | 8.803 |
| 75 | 26.2252 | 15.4 | 47.8 | 56.5 | 13.281 |
| 100 | 26.2592 | 15.3 | 55.3 | 64.9 | 16.565 |
| 125 | 26.2971 | 15.2 | 59.7 | 70.0 | 18.827 |
| 150 | 26.3375 | 15.0 | 62.3 | 73.2 | 20.376 |
| 200 | 26.4212 | 14.8 | 64.6 | 76.9 | 22.234 |
| 250 | 26.5074 | 14.6 | 65.1 | 78.8 | 23.238 |

By 300 K the least free energy has left the volumes in the fit, and no value is given.

#### Error bars

The first-order calculation was repeated with a supercell of 240 atoms, a mesh of 14×2×2 and strains of ±1.0%. Its lowest mode is 0.08i THz. At 300 K the two runs give the following.

| Run | α along a (10⁻⁶/K) | along b | along c | α volume | γ = αBV/Cv | Static B (GPa) | Cp (J/(K mol of atoms)) | Entropy (J/(K mol of atoms)) |
| --- | --- | --- | --- | --- | --- | --- | --- | --- |
| Main | 10.67 | 28.63 | 35.94 | 79.86 | 0.85 | 15.99 | 24.04 | 37.44 |
| Repeated | 8.37 | 16.44 | 47.38 | 78.24 | 0.83 | 16.02 | 24.04 | 37.49 |

The route over volume ends at 250 K, so the two theories' difference there is carried to 300 K in proportion to the temperature.

| Value | Source | Arithmetic | Change |
| --- | --- | --- | --- |
| Volume expansion, first order (10⁻⁶/K) | supercell, mesh and strain | 78.24 − 79.86 | −1.62 |
| Volume expansion, first order (10⁻⁶/K) | the two theories | (65.10 − 78.79) × 300/250 | −16.43 |
| Grüneisen parameter, αBV/Cv | supercell, mesh and strain | 0.83 − 0.85 | −0.02 |
| Grüneisen parameter, αBV/Cv | the two theories | −16.43 × 0.0106, which is BV/Cv in 10⁶ K | −0.17 |
| Cp (J/(K mol of atoms)) | supercell, mesh and strain | 24.04 − 24.04 | 0.00 |
| Cp (J/(K mol of atoms)) | the expansion's bar | 2 × 16.51/79.86 × 0.51, which is Cp − Cv | 0.21 |
| Vibrational entropy (J/(K mol of atoms)) | supercell, mesh and strain | 37.49 − 37.44 | 0.05 |
| Static bulk modulus (GPa) | supercell, mesh and strain | 16.02 − 15.99 | 0.03 |

A value's bar is the root of the sum of the squares of its changes, and at least one in the last place that is printed.

### The polymorph's values

| At 300 K | Value | Error bar | The bar covers | Spread among orderings |
| --- | --- | --- | --- | --- |
| Volume expansion, first order (10⁻⁶/K) | 76.1 | ±8.7 | supercell, mesh and strain; the two theories | 3.1 |
| Grüneisen parameter, αBV/Cv | 0.80 | ±0.09 | supercell, mesh and strain; the two theories | 0.04 |
| Cp (J/(K mol of atoms)) | 23.99 | ±0.11 | supercell, mesh and strain; the expansion's bar | 0.04 |
| Vibrational entropy (J/(K mol of atoms)) | 37.46 | ±0.04 | supercell, mesh and strain | 0.02 |
| Static bulk modulus (GPa) | 15.7 | ±0.1 | supercell, mesh and strain | 0.2 |
| Cp (J/(g K)) | 0.347 | ±0.002 | supercell, mesh and strain; the expansion's bar | 0.001 |
| Debye temperature of the hot limit, from the mean square frequency (K) | 326 | not calculated | nothing | 0 |

The linear expansion of ordering F1-39 at 300 K, to first order and in 10⁻⁶/K, is:

| Run | Along a | Along b | Along c | Least principal value | Middle | Greatest |
| --- | --- | --- | --- | --- | --- | --- |
| Main | 10.5 | 30.6 | 28.6 | 10.2 | 25.3 | 38.0 |
| Repeated with other settings | 10.3 | 33.2 | 26.3 | 10.3 | 23.9 | 40.4 |

As a test, six supercells were drawn from the harmonic phonons' own distribution of displacements, with zero-point motion. This is the rms force that the harmonic constants miss in them, as a share of the whole, at the first of 100, 300 and 600 K where it passes 40%. A large share need not shift an element's mean frequency much.

| T (K) | All atoms of ordering F1-39 | Cl | Bi | Dy | Zn |
| --- | --- | --- | --- | --- | --- |
| 300 | 37% | 35% | 43% | 36% | 35% |
| 600 | 43% | 41% | 49% | 39% | 42% |

| T (K) | All atoms of ordering F1-1 | Cl | Zn | Dy | Bi |
| --- | --- | --- | --- | --- | --- |
| 600 | 44% | 43% | 43% | 39% | 50% |

Each error bar is the weighted mean of the orderings' own. No bar covers anharmonicity beyond the quasi-harmonic level or the functional's error. For these phonons DFT's structure of ordering F1-39 was relaxed afresh in the learned potential, which changed it by 0.0% in volume and up to 0.33 Å in an atom's place. The phonons are those of the result, which can differ from the search's structure too. With the force constants interpolated between the supercell's own wave vectors, ordering F1-39 has imaginary modes down to 0.41i THz, which are left out of any sum that meets them. They may be artefacts of that interpolation. False softness tends to overstate the atoms' thermal motion, and makes other values that hang on the lowest modes less sure. For these phonons DFT's structure of ordering F1-1 was relaxed afresh in the learned potential, which changed it by 0.1% in volume and up to 0.35 Å in an atom's place. The phonons are those of the result, which can differ from the search's structure too. With the force constants interpolated between the supercell's own wave vectors, ordering F1-1 has imaginary modes down to 0.54i THz, which are left out of any sum that meets them. They may be artefacts of that interpolation. False softness tends to overstate the atoms' thermal motion, and makes other values that hang on the lowest modes less sure. In ordering F1-39 43% of the rms force at 600 K isn't harmonic, so its values at that temperature and above are rough. For Bi in ordering F1-39 43% of the rms force isn't harmonic at 300 K, so that element's motion is rough from there. In ordering F1-1 44% of the rms force at 600 K isn't harmonic, so its values at that temperature and above are rough. No separate long-range electric term is added to the phonons, so the splitting of longitudinal from transverse optical modes is missing at Γ and rough near it. Values above room temperature assume that the phase survives.

## Thermal conductivity of the lattice of polymorph F1

The phonons here are calculated in the learned interatomic potential that was used for the structure search.

Phonons carry heat in two ways. Each mode travels as a particle until it is scattered, which gives κ = Σ c·v·v·τ/V from its heat capacity c, group velocity v and lifetime τ. Where branches lie closer together than their widths, heat also passes between them like a wave. That second part, the coherence, comes from the terms of the Green–Kubo formula that join two different branches at one wave vector, each weighted by a Lorentzian of their difference in frequency with the sum of their widths. It is negligible in simple crystals, but its share grows with temperature, and it can dominate in large or soft cells. Both need the modes' widths, and so the cubic part of the energy.

Polymorph F1 is an ensemble of orderings. The values are for ordering F1-39 (P1, 60 atoms) and ordering F1-1 (P1, 60 atoms), which stand for 59% and 41% of its weight at 300 K, each for itself and for any uncalculated orderings that are assigned to it. Its values are their averages with those weights, scaled to add up to one, at every temperature, and a spread is their weighted standard deviation. Each is a periodic ordering, so disorder within a crystal isn't included.

### Ordering F1-39

The structure (60 atoms in the primitive cell) is at rest in the potential, and its harmonic constants come from a supercell of 300 atoms.

#### How anharmonic it is

Six supercells were drawn at each temperature from the harmonic phonons' own distribution of displacements, with zero-point motion and without modes under 0.3 THz. The measure is the rms of the force that the harmonic constants miss, over the rms of the whole force. Perturbation theory is taken here to be rough where that passes 0.4.

| T (K) | All atoms | Cl | Bi | Dy | Zn |
| --- | --- | --- | --- | --- | --- |
| 100 | 0.213 | 0.200 | 0.257 | 0.181 | 0.230 |
| 300 | 0.369 | 0.349 | 0.433 | 0.355 | 0.349 |
| 600 | 0.427 | 0.413 | 0.489 | 0.394 | 0.424 |

#### Third-order force constants

Each atom of the primitive cell was moved by ±0.03 Å along each axis, together with each atom within 6.28 Å of it, in a supercell of 240 atoms. That took 85,104 supercells. From the force F on a third atom, Φ = −[F(+,+) − F(+,−) − F(−,+) + F(−,−)]/(4h²), where h is the step. The constants were kept for the 45,072 ordered sets of three atoms, the first in the primitive cell, that all lie within that range of one another. They should not depend on the order of the three, and averaging over the orders changed them by 1.36%. They should also sum to zero over any one atom, since moving the whole crystal costs nothing. The cut-off breaks that rule slightly, and restoring it changed them by 1.65%.

#### Widths

A mode decays into two others, or merges with one, at a rate given by the golden rule, and its width is that rate over 2π. The sum runs over a mesh of 108 wave vectors, of which 55 are distinct, with tetrahedra for the conservation of energy. Natural isotopes add a width that doesn't depend on temperature. Widths here are full widths in THz, and a lifetime is τ = 1/(2π × width). These are the optical modes at Γ. The rule fails for a mode that is wider than its frequency, and overstates the isotopes' width in a flat branch. No separate long-range electric term is added to the phonons, so the splitting of longitudinal from transverse optical modes is missing at Γ and rough near it.

| Mode | THz | Width at 100 K | 300 K | 600 K | From isotopes | Lifetime at 300 K (ps) |
| --- | --- | --- | --- | --- | --- | --- |
| 4 | 0.23 | 0.0033 | 0.0105 | 0.0211 | 0.0000 | 15.2 |
| 5 | 0.49 | 0.0038 | 0.0125 | 0.0252 | 0.0000 | 12.7 |
| 6 | 0.59 | 0.0042 | 0.0141 | 0.0287 | 0.0000 | 11.2 |
| 7 | 0.65 | 0.0077 | 0.0259 | 0.0527 | 0.0000 | 6.13 |
| 8 | 0.69 | 0.0154 | 0.0494 | 0.0996 | 0.0000 | 3.22 |
| 9 | 0.71 | 0.0164 | 0.0523 | 0.1053 | 0.0000 | 3.04 |
| 10 | 0.73 | 0.0098 | 0.0317 | 0.0640 | 0.0000 | 5.02 |
| 11 | 0.74 | 0.0063 | 0.0211 | 0.0428 | 0.0000 | 7.54 |
| 12 | 0.76 | 0.0066 | 0.0235 | 0.0480 | 0.0000 | 6.77 |
| 13 | 0.78 | 0.0104 | 0.0364 | 0.0743 | 0.0000 | 4.37 |
| 14 | 0.81 | 0.0086 | 0.0309 | 0.0631 | 0.0000 | 5.16 |
| 15 | 0.84 | 0.0068 | 0.0245 | 0.0501 | 0.0000 | 6.50 |
| 16 | 0.88 | 0.0110 | 0.0396 | 0.0810 | 0.0000 | 4.02 |
| 17 | 0.89 | 0.0134 | 0.0439 | 0.0889 | 0.0000 | 3.62 |
| 18 | 0.91 | 0.0104 | 0.0359 | 0.0729 | 0.0000 | 4.43 |
| 19 | 0.93 | 0.0068 | 0.0226 | 0.0457 | 0.0000 | 7.04 |
| 20 | 0.94 | 0.0146 | 0.0479 | 0.0969 | 0.0000 | 3.32 |
| 21 | 1.04 | 0.0209 | 0.0665 | 0.1341 | 0.0000 | 2.39 |
| 22 | 1.07 | 0.0115 | 0.0417 | 0.0852 | 0.0000 | 3.82 |
| 23 | 1.12 | 0.0288 | 0.0971 | 0.1971 | 0.0000 | 1.64 |
| 24 | 1.15 | 0.0122 | 0.0418 | 0.0849 | 0.0001 | 3.80 |
| 25 | 1.20 | 0.0135 | 0.0440 | 0.0888 | 0.0001 | 3.61 |
| 26 | 1.22 | 0.0111 | 0.0380 | 0.0773 | 0.0001 | 4.18 |
| 27 | 1.27 | 0.0195 | 0.0640 | 0.1293 | 0.0001 | 2.49 |
| 28 | 1.31 | 0.0093 | 0.0317 | 0.0645 | 0.0002 | 4.99 |
| 29 | 1.32 | 0.0131 | 0.0439 | 0.0889 | 0.0002 | 3.62 |
| 30 | 1.37 | 0.0198 | 0.0659 | 0.1335 | 0.0001 | 2.41 |
| 31 | 1.41 | 0.0161 | 0.0540 | 0.1094 | 0.0001 | 2.94 |
| 32 | 1.51 | 0.0305 | 0.0968 | 0.1950 | 0.0002 | 1.64 |
| 33 | 1.53 | 0.0176 | 0.0575 | 0.1161 | 0.0004 | 2.75 |
| 34 | 1.58 | 0.0167 | 0.0552 | 0.1118 | 0.0001 | 2.87 |
| 35 | 1.61 | 0.0132 | 0.0455 | 0.0923 | 0.0004 | 3.47 |
| 36 | 1.66 | 0.0183 | 0.0612 | 0.1241 | 0.0002 | 2.59 |
| 37 | 1.72 | 0.0198 | 0.0708 | 0.1446 | 0.0002 | 2.24 |
| 38 | 1.77 | 0.0201 | 0.0711 | 0.1448 | 0.0002 | 2.23 |
| 39 | 1.80 | 0.0238 | 0.0855 | 0.1747 | 0.0002 | 1.86 |
| 40 | 1.86 | 0.0158 | 0.0534 | 0.1083 | 0.0009 | 2.93 |
| 41 | 2.09 | 0.0231 | 0.0745 | 0.1503 | 0.0007 | 2.12 |
| 42 | 2.15 | 0.0203 | 0.0652 | 0.1313 | 0.0017 | 2.38 |
| 43 | 2.26 | 0.0303 | 0.1009 | 0.2042 | 0.0006 | 1.57 |
| 44 | 2.27 | 0.0454 | 0.1513 | 0.3062 | 0.0005 | 1.05 |
| 45 | 2.28 | 0.0286 | 0.0935 | 0.1889 | 0.0016 | 1.67 |
| 46 | 2.33 | 0.0573 | 0.1839 | 0.3707 | 0.0003 | 0.864 |
| 47 | 2.43 | 0.0333 | 0.1141 | 0.2317 | 0.0012 | 1.38 |
| 48 | 2.44 | 0.0177 | 0.0573 | 0.1157 | 0.0029 | 2.64 |
| 49 | 2.46 | 0.0328 | 0.1107 | 0.2245 | 0.0019 | 1.41 |
| 50 | 2.49 | 0.0310 | 0.1087 | 0.2215 | 0.0018 | 1.44 |
| 51 | 2.55 | 0.0180 | 0.0614 | 0.1245 | 0.0024 | 2.50 |
| 52 | 2.58 | 0.0250 | 0.0825 | 0.1667 | 0.0020 | 1.89 |
| 53 | 2.61 | 0.0363 | 0.1183 | 0.2388 | 0.0034 | 1.31 |
| 54 | 2.62 | 0.0837 | 0.2816 | 0.5705 | 0.0005 | 0.564 |
| 55 | 2.71 | 0.0370 | 0.1252 | 0.2539 | 0.0036 | 1.24 |
| 56 | 2.82 | 0.0392 | 0.1435 | 0.2936 | 0.0026 | 1.09 |
| 57 | 2.83 | 0.0387 | 0.1376 | 0.2807 | 0.0027 | 1.13 |
| 58 | 2.96 | 0.0594 | 0.2003 | 0.4061 | 0.0023 | 0.785 |
| 59 | 3.02 | 0.0736 | 0.2458 | 0.4979 | 0.0025 | 0.641 |
| 60 | 3.07 | 0.0436 | 0.1455 | 0.2946 | 0.0057 | 1.05 |
| 61 | 3.09 | 0.0728 | 0.2420 | 0.4898 | 0.0033 | 0.649 |
| 62 | 3.15 | 0.0721 | 0.2374 | 0.4800 | 0.0015 | 0.666 |
| 63 | 3.18 | 0.1247 | 0.3985 | 0.8031 | 0.0022 | 0.397 |
| 64 | 3.27 | 0.1434 | 0.4597 | 0.9267 | 0.0021 | 0.345 |
| 65 | 3.29 | 0.0491 | 0.1666 | 0.3381 | 0.0030 | 0.938 |
| 66 | 3.34 | 0.0634 | 0.2182 | 0.4435 | 0.0017 | 0.724 |
| 67 | 3.36 | 0.0716 | 0.2323 | 0.4691 | 0.0023 | 0.678 |
| 68 | 3.42 | 0.1010 | 0.3374 | 0.6835 | 0.0019 | 0.469 |
| 69 | 3.48 | 0.0876 | 0.2816 | 0.5680 | 0.0020 | 0.561 |
| 70 | 3.51 | 0.0321 | 0.1107 | 0.2250 | 0.0080 | 1.34 |
| 71 | 3.58 | 0.1314 | 0.4128 | 0.8305 | 0.0050 | 0.381 |
| 72 | 3.61 | 0.0710 | 0.2360 | 0.4780 | 0.0074 | 0.654 |
| 73 | 3.65 | 0.0720 | 0.2491 | 0.5073 | 0.0036 | 0.630 |
| 74 | 3.70 | 0.0558 | 0.1875 | 0.3802 | 0.0029 | 0.836 |
| 75 | 3.78 | 0.1300 | 0.4122 | 0.8301 | 0.0043 | 0.382 |
| 76 | 3.80 | 0.0532 | 0.1830 | 0.3721 | 0.0024 | 0.858 |
| 77 | 3.85 | 0.0549 | 0.1852 | 0.3756 | 0.0034 | 0.844 |
| 78 | 3.89 | 0.0657 | 0.2186 | 0.4428 | 0.0039 | 0.715 |
| 79 | 3.96 | 0.0792 | 0.2614 | 0.5291 | 0.0057 | 0.596 |
| 80 | 4.03 | 0.0620 | 0.2101 | 0.4262 | 0.0044 | 0.742 |
| 81 | 4.04 | 0.0635 | 0.2055 | 0.4149 | 0.0045 | 0.758 |
| 82 | 4.09 | 0.0835 | 0.2693 | 0.5435 | 0.0034 | 0.584 |
| 83 | 4.13 | 0.0576 | 0.1900 | 0.3845 | 0.0061 | 0.812 |
| 84 | 4.18 | 0.0597 | 0.2027 | 0.4113 | 0.0090 | 0.752 |
| 85 | 4.25 | 0.0717 | 0.2358 | 0.4769 | 0.0064 | 0.657 |
| 86 | 4.31 | 0.0739 | 0.2389 | 0.4822 | 0.0029 | 0.658 |
| 87 | 4.34 | 0.0700 | 0.2315 | 0.4682 | 0.0032 | 0.678 |
| 88 | 4.37 | 0.1362 | 0.4257 | 0.8562 | 0.0061 | 0.369 |
| 89 | 4.44 | 0.0854 | 0.2810 | 0.5686 | 0.0089 | 0.549 |
| 90 | 4.46 | 0.0923 | 0.3097 | 0.6278 | 0.0066 | 0.503 |
| 91 | 4.49 | 0.1054 | 0.3321 | 0.6684 | 0.0032 | 0.475 |
| 92 | 4.51 | 0.1047 | 0.3284 | 0.6609 | 0.0049 | 0.478 |
| 93 | 4.57 | 0.1512 | 0.4636 | 0.9304 | 0.0054 | 0.339 |
| 94 | 4.66 | 0.1260 | 0.3867 | 0.7758 | 0.0067 | 0.405 |
| 95 | 4.72 | 0.1121 | 0.3458 | 0.6947 | 0.0060 | 0.452 |
| 96 | 4.83 | 0.1224 | 0.3766 | 0.7558 | 0.0111 | 0.411 |
| 97 | 4.89 | 0.1059 | 0.3249 | 0.6521 | 0.0097 | 0.476 |
| 98 | 4.96 | 0.1109 | 0.3374 | 0.6764 | 0.0165 | 0.450 |
| 99 | 4.96 | 0.1465 | 0.4440 | 0.8896 | 0.0144 | 0.347 |
| 100 | 5.00 | 0.0957 | 0.2954 | 0.5932 | 0.0149 | 0.513 |
| 101 | 5.03 | 0.0976 | 0.2984 | 0.5988 | 0.0057 | 0.523 |
| 102 | 5.06 | 0.0867 | 0.2678 | 0.5381 | 0.0091 | 0.575 |
| 103 | 5.10 | 0.1176 | 0.3519 | 0.7043 | 0.0156 | 0.433 |
| 104 | 5.12 | 0.0829 | 0.2541 | 0.5100 | 0.0131 | 0.596 |
| 105 | 5.16 | 0.1326 | 0.3949 | 0.7899 | 0.0068 | 0.396 |
| 106 | 5.19 | 0.0839 | 0.2606 | 0.5240 | 0.0093 | 0.590 |
| 107 | 5.21 | 0.0959 | 0.2935 | 0.5890 | 0.0054 | 0.532 |
| 108 | 5.25 | 0.1060 | 0.3190 | 0.6389 | 0.0056 | 0.490 |
| 109 | 5.30 | 0.1135 | 0.3434 | 0.6882 | 0.0109 | 0.449 |
| 110 | 5.35 | 0.1113 | 0.3374 | 0.6763 | 0.0084 | 0.460 |
| 111 | 5.36 | 0.1209 | 0.3587 | 0.7172 | 0.0060 | 0.436 |
| 112 | 5.39 | 0.0914 | 0.2813 | 0.5648 | 0.0092 | 0.548 |
| 113 | 5.41 | 0.0971 | 0.2978 | 0.5978 | 0.0132 | 0.512 |
| 114 | 5.43 | 0.0853 | 0.2643 | 0.5311 | 0.0123 | 0.575 |
| 115 | 5.59 | 0.1407 | 0.4228 | 0.8467 | 0.0062 | 0.371 |
| 116 | 5.61 | 0.0983 | 0.2860 | 0.5707 | 0.0202 | 0.520 |
| 117 | 5.78 | 0.1251 | 0.3640 | 0.7263 | 0.0093 | 0.426 |
| 118 | 5.86 | 0.1727 | 0.4956 | 0.9872 | 0.1114 | 0.262 |
| 119 | 6.01 | 0.1134 | 0.3303 | 0.6592 | 0.0014 | 0.480 |
| 120 | 6.03 | 0.1420 | 0.4183 | 0.8356 | 0.0043 | 0.377 |
| 121 | 6.12 | 0.0685 | 0.2007 | 0.4007 | 0.0200 | 0.721 |
| 122 | 6.16 | 0.0628 | 0.1854 | 0.3707 | 0.0229 | 0.764 |
| 123 | 6.20 | 0.1588 | 0.4606 | 0.9185 | 0.0410 | 0.317 |
| 124 | 6.23 | 0.1814 | 0.5333 | 1.0649 | 0.0210 | 0.287 |
| 125 | 6.29 | 0.0839 | 0.2435 | 0.4857 | 0.0328 | 0.576 |
| 126 | 6.32 | 0.0961 | 0.2738 | 0.5449 | 0.0231 | 0.536 |
| 127 | 6.37 | 0.1960 | 0.5573 | 1.1088 | 0.0188 | 0.276 |
| 128 | 6.39 | 0.0995 | 0.2915 | 0.5819 | 0.0638 | 0.448 |
| 129 | 6.45 | 0.1342 | 0.3878 | 0.7731 | 0.0199 | 0.390 |
| 130 | 6.47 | 0.2158 | 0.6330 | 1.2636 | 0.0090 | 0.248 |
| 131 | 6.56 | 0.1251 | 0.3627 | 0.7232 | 0.0246 | 0.411 |
| 132 | 6.57 | 0.1931 | 0.5572 | 1.1105 | 0.0106 | 0.280 |
| 133 | 6.62 | 0.2157 | 0.6236 | 1.2429 | 0.0203 | 0.247 |
| 134 | 6.65 | 0.2785 | 0.8138 | 1.6237 | 0.0114 | 0.193 |
| 135 | 6.87 | 0.0571 | 0.1681 | 0.3360 | 0.7875 | 0.167 |
| 136 | 6.93 | 0.3308 | 0.9691 | 1.9340 | 0.0047 | 0.163 |
| 137 | 6.96 | 0.0980 | 0.2847 | 0.5681 | 0.0912 | 0.423 |
| 138 | 7.00 | 0.1284 | 0.3691 | 0.7356 | 0.0385 | 0.390 |
| 139 | 7.10 | 0.1744 | 0.4897 | 0.9734 | 0.0211 | 0.312 |
| 140 | 7.10 | 0.1916 | 0.5325 | 1.0569 | 0.0299 | 0.283 |
| 141 | 7.13 | 0.1639 | 0.4726 | 0.9421 | 0.0262 | 0.319 |
| 142 | 7.18 | 0.1113 | 0.3219 | 0.6420 | 0.0080 | 0.482 |
| 143 | 7.23 | 0.2555 | 0.7307 | 1.4545 | 0.0471 | 0.205 |
| 144 | 7.25 | 0.2258 | 0.6542 | 1.3040 | 0.0248 | 0.234 |
| 145 | 7.30 | 0.1679 | 0.4698 | 0.9331 | 0.0309 | 0.318 |
| 146 | 7.41 | 0.0191 | 0.0620 | 0.1252 | 0.0059 | 2.34 |
| 147 | 7.49 | 0.0961 | 0.2607 | 0.5161 | 0.0347 | 0.539 |
| 148 | 7.51 | 0.0783 | 0.2109 | 0.4170 | 0.0303 | 0.660 |
| 149 | 7.54 | 0.0927 | 0.2498 | 0.4941 | 0.0183 | 0.594 |
| 150 | 7.62 | 0.0985 | 0.2615 | 0.5162 | 0.0215 | 0.562 |
| 151 | 7.64 | 0.1008 | 0.2768 | 0.5486 | 0.0203 | 0.536 |
| 152 | 7.67 | 0.0467 | 0.1360 | 0.2715 | 0.2453 | 0.417 |
| 153 | 7.71 | 0.0809 | 0.2187 | 0.4328 | 0.0230 | 0.659 |
| 154 | 7.72 | 0.0380 | 0.1088 | 0.2167 | 0.0527 | 0.985 |
| 155 | 7.75 | 0.0992 | 0.2696 | 0.5338 | 0.0385 | 0.516 |
| 156 | 7.77 | 0.0623 | 0.1680 | 0.3322 | 0.0853 | 0.628 |
| 157 | 7.79 | 0.1068 | 0.2904 | 0.5749 | 0.0238 | 0.507 |
| 158 | 7.89 | 0.1527 | 0.3994 | 0.7870 | 0.0217 | 0.378 |
| 159 | 7.98 | 0.1162 | 0.3100 | 0.6121 | 0.0163 | 0.488 |
| 160 | 8.03 | 0.2720 | 0.7355 | 1.4544 | 0.0143 | 0.212 |
| 161 | 8.07 | 0.0647 | 0.1772 | 0.3509 | 0.0206 | 0.805 |
| 162 | 8.12 | 0.1268 | 0.3327 | 0.6557 | 0.0091 | 0.466 |
| 163 | 8.14 | 0.1424 | 0.3758 | 0.7411 | 0.0290 | 0.393 |
| 164 | 8.25 | 0.1523 | 0.4021 | 0.7930 | 0.0172 | 0.380 |
| 165 | 8.26 | 0.1060 | 0.2746 | 0.5403 | 0.0317 | 0.520 |
| 166 | 8.33 | 0.1328 | 0.3464 | 0.6821 | 0.0530 | 0.398 |
| 167 | 8.35 | 0.1257 | 0.3136 | 0.6143 | 0.0381 | 0.453 |
| 168 | 8.46 | 0.1253 | 0.3184 | 0.6250 | 0.0178 | 0.473 |
| 169 | 8.50 | 0.1683 | 0.4161 | 0.8142 | 0.0205 | 0.365 |
| 170 | 8.57 | 0.1057 | 0.2723 | 0.5354 | 0.0318 | 0.523 |
| 171 | 8.60 | 0.1444 | 0.3603 | 0.7057 | 0.0663 | 0.373 |
| 172 | 8.61 | 0.1054 | 0.2688 | 0.5277 | 0.0256 | 0.541 |
| 173 | 8.67 | 0.1486 | 0.3639 | 0.7111 | 0.0124 | 0.423 |
| 174 | 8.70 | 0.1829 | 0.4425 | 0.8634 | 0.1028 | 0.292 |
| 175 | 8.75 | 0.1374 | 0.3479 | 0.6824 | 0.0330 | 0.418 |
| 176 | 8.77 | 0.1137 | 0.2950 | 0.5803 | 0.0612 | 0.447 |
| 177 | 8.85 | 0.1030 | 0.2645 | 0.5196 | 0.0964 | 0.441 |
| 178 | 9.04 | 0.0576 | 0.1483 | 0.2914 | 0.2347 | 0.416 |
| 179 | 9.12 | 0.0530 | 0.1347 | 0.2643 | 0.3176 | 0.352 |
| 180 | 9.47 | 0.1048 | 0.2552 | 0.4980 | 0.1363 | 0.407 |

Over the whole mesh at 300 K, with the branches numbered by frequency and the means weighted by heat capacity:

| Branch | Mean THz | Heat capacity (kJ/(m³ K)) | Mean speed (km/s) | Mean width (THz) | Particle conductivity (mW/(m K)) |
| --- | --- | --- | --- | --- | --- |
| 1 | 0.47 | 7.4 | 1.154 | 0.1744 | 29.6 |
| 2 | 0.68 | 8.6 | 1.048 | 0.1321 | 54.4 |
| 3 | 0.74 | 8.7 | 0.900 | 0.0486 | 42.1 |
| 4 | 0.81 | 8.8 | 0.849 | 0.0490 | 38.5 |
| 5 | 0.87 | 8.8 | 0.624 | 0.0377 | 13.9 |
| 6 | 0.92 | 8.8 | 0.595 | 0.0355 | 11.6 |
| 7 | 0.95 | 8.8 | 0.631 | 0.0341 | 13.8 |
| 8 | 1.00 | 8.8 | 0.638 | 0.0433 | 12.7 |
| 9 | 1.04 | 8.8 | 0.525 | 0.0516 | 7.2 |
| 10 | 1.09 | 8.8 | 0.581 | 0.0465 | 8.4 |
| 11 | 1.14 | 8.8 | 0.626 | 0.0494 | 8.3 |
| 12 | 1.18 | 8.8 | 0.530 | 0.0575 | 5.0 |
| 13 | 1.22 | 8.8 | 0.556 | 0.0628 | 5.7 |
| 14 | 1.27 | 8.8 | 0.593 | 0.0522 | 5.1 |
| 15 | 1.31 | 8.8 | 0.595 | 0.0453 | 5.0 |
| 16 | 1.34 | 8.8 | 0.563 | 0.0581 | 4.2 |
| 17 | 1.38 | 8.8 | 0.657 | 0.0550 | 6.2 |
| 18 | 1.43 | 8.8 | 0.733 | 0.0559 | 6.4 |
| 19 | 1.46 | 8.8 | 0.685 | 0.0675 | 6.6 |
| 20 | 1.53 | 8.8 | 0.722 | 0.0659 | 6.6 |
| 21 | 1.56 | 8.8 | 0.718 | 0.0651 | 6.4 |
| 22 | 1.59 | 8.8 | 0.667 | 0.0638 | 6.4 |
| 23 | 1.62 | 8.8 | 0.632 | 0.0675 | 7.3 |
| 24 | 1.66 | 8.8 | 0.632 | 0.0652 | 8.0 |
| 25 | 1.70 | 8.8 | 0.585 | 0.0688 | 4.0 |
| 26 | 1.76 | 8.8 | 0.716 | 0.0792 | 4.3 |
| 27 | 1.81 | 8.8 | 0.762 | 0.0674 | 5.7 |
| 28 | 1.85 | 8.8 | 0.809 | 0.0626 | 8.1 |
| 29 | 1.88 | 8.7 | 0.802 | 0.0656 | 7.3 |
| 30 | 1.90 | 8.7 | 0.746 | 0.0741 | 5.6 |
| 31 | 1.93 | 8.7 | 0.673 | 0.0712 | 4.6 |
| 32 | 1.98 | 8.7 | 0.755 | 0.0796 | 5.2 |
| 33 | 2.02 | 8.7 | 0.746 | 0.0850 | 7.0 |
| 34 | 2.05 | 8.7 | 0.606 | 0.0826 | 3.0 |
| 35 | 2.09 | 8.7 | 0.705 | 0.0870 | 4.1 |
| 36 | 2.13 | 8.7 | 0.720 | 0.0894 | 4.4 |
| 37 | 2.19 | 8.7 | 0.700 | 0.1052 | 3.2 |
| 38 | 2.24 | 8.7 | 0.651 | 0.1090 | 2.3 |
| 39 | 2.28 | 8.7 | 0.836 | 0.1157 | 4.2 |
| 40 | 2.32 | 8.7 | 0.852 | 0.1077 | 6.3 |
| 41 | 2.38 | 8.7 | 0.708 | 0.1193 | 3.2 |
| 42 | 2.43 | 8.7 | 0.695 | 0.1189 | 2.9 |
| 43 | 2.48 | 8.7 | 0.659 | 0.1239 | 2.4 |
| 44 | 2.54 | 8.7 | 0.498 | 0.1251 | 1.2 |
| 45 | 2.58 | 8.7 | 0.526 | 0.1224 | 1.4 |
| 46 | 2.62 | 8.7 | 0.485 | 0.1171 | 1.1 |
| 47 | 2.66 | 8.7 | 0.446 | 0.1373 | 1.0 |
| 48 | 2.70 | 8.7 | 0.750 | 0.1416 | 2.7 |
| 49 | 2.75 | 8.7 | 0.468 | 0.1172 | 1.6 |
| 50 | 2.79 | 8.7 | 0.451 | 0.1442 | 1.1 |
| 51 | 2.83 | 8.7 | 0.457 | 0.1574 | 1.1 |
| 52 | 2.86 | 8.7 | 0.347 | 0.1595 | 0.5 |
| 53 | 2.89 | 8.7 | 0.386 | 0.1540 | 0.7 |
| 54 | 2.94 | 8.7 | 0.528 | 0.1408 | 1.7 |
| 55 | 2.98 | 8.7 | 0.426 | 0.1601 | 0.9 |
| 56 | 3.03 | 8.6 | 0.281 | 0.1613 | 0.4 |
| 57 | 3.08 | 8.6 | 0.374 | 0.1702 | 0.6 |
| 58 | 3.11 | 8.6 | 0.267 | 0.1783 | 0.3 |
| 59 | 3.15 | 8.6 | 0.337 | 0.1784 | 0.5 |
| 60 | 3.18 | 8.6 | 0.356 | 0.1929 | 0.5 |
| 61 | 3.22 | 8.6 | 0.274 | 0.1748 | 0.3 |
| 62 | 3.25 | 8.6 | 0.295 | 0.1724 | 0.3 |
| 63 | 3.29 | 8.6 | 0.257 | 0.2006 | 0.2 |
| 64 | 3.34 | 8.6 | 0.207 | 0.1923 | 0.2 |
| 65 | 3.40 | 8.6 | 0.408 | 0.1821 | 0.6 |
| 66 | 3.46 | 8.6 | 0.450 | 0.2085 | 0.7 |
| 67 | 3.49 | 8.6 | 0.234 | 0.2305 | 0.2 |
| 68 | 3.53 | 8.6 | 0.423 | 0.2564 | 0.5 |
| 69 | 3.58 | 8.6 | 0.481 | 0.2311 | 0.7 |
| 70 | 3.62 | 8.6 | 0.379 | 0.2543 | 0.4 |
| 71 | 3.66 | 8.6 | 0.399 | 0.3122 | 0.3 |
| 72 | 3.70 | 8.6 | 0.435 | 0.2702 | 0.7 |
| 73 | 3.75 | 8.6 | 0.225 | 0.2579 | 0.1 |
| 74 | 3.81 | 8.5 | 0.317 | 0.3071 | 0.2 |
| 75 | 3.86 | 8.5 | 0.359 | 0.2909 | 0.3 |
| 76 | 3.94 | 8.5 | 0.427 | 0.2962 | 0.5 |
| 77 | 3.98 | 8.5 | 0.387 | 0.3488 | 0.4 |
| 78 | 4.01 | 8.5 | 0.434 | 0.3698 | 0.5 |
| 79 | 4.06 | 8.5 | 0.315 | 0.2496 | 0.2 |
| 80 | 4.11 | 8.5 | 0.400 | 0.2760 | 0.4 |
| 81 | 4.14 | 8.5 | 0.492 | 0.2741 | 0.6 |
| 82 | 4.17 | 8.5 | 0.414 | 0.2691 | 0.4 |
| 83 | 4.20 | 8.5 | 0.218 | 0.2750 | 0.1 |
| 84 | 4.23 | 8.5 | 0.219 | 0.2808 | 0.1 |
| 85 | 4.27 | 8.5 | 0.194 | 0.2765 | 0.1 |
| 86 | 4.31 | 8.5 | 0.298 | 0.2774 | 0.2 |
| 87 | 4.35 | 8.5 | 0.211 | 0.3175 | 0.1 |
| 88 | 4.39 | 8.5 | 0.176 | 0.3316 | 0.1 |
| 89 | 4.42 | 8.5 | 0.227 | 0.3357 | 0.1 |
| 90 | 4.46 | 8.5 | 0.205 | 0.3099 | 0.1 |
| 91 | 4.51 | 8.4 | 0.265 | 0.3133 | 0.2 |
| 92 | 4.55 | 8.4 | 0.230 | 0.3168 | 0.1 |
| 93 | 4.62 | 8.4 | 0.300 | 0.3637 | 0.3 |
| 94 | 4.66 | 8.4 | 0.233 | 0.3582 | 0.1 |
| 95 | 4.70 | 8.4 | 0.185 | 0.3273 | 0.1 |
| 96 | 4.76 | 8.4 | 0.223 | 0.3081 | 0.1 |
| 97 | 4.79 | 8.4 | 0.261 | 0.3038 | 0.1 |
| 98 | 4.85 | 8.4 | 0.295 | 0.3559 | 0.1 |
| 99 | 4.89 | 8.4 | 0.250 | 0.3534 | 0.1 |
| 100 | 4.94 | 8.4 | 0.222 | 0.3265 | 0.1 |
| 101 | 4.98 | 8.4 | 0.234 | 0.3238 | 0.1 |
| 102 | 5.02 | 8.4 | 0.179 | 0.3197 | 0.1 |
| 103 | 5.07 | 8.3 | 0.248 | 0.3183 | 0.1 |
| 104 | 5.11 | 8.3 | 0.257 | 0.3240 | 0.1 |
| 105 | 5.15 | 8.3 | 0.272 | 0.3168 | 0.1 |
| 106 | 5.20 | 8.3 | 0.275 | 0.3331 | 0.1 |
| 107 | 5.24 | 8.3 | 0.290 | 0.3198 | 0.1 |
| 108 | 5.28 | 8.3 | 0.272 | 0.3742 | 0.1 |
| 109 | 5.34 | 8.3 | 0.242 | 0.3880 | 0.1 |
| 110 | 5.40 | 8.3 | 0.261 | 0.3319 | 0.1 |
| 111 | 5.46 | 8.3 | 0.245 | 0.3699 | 0.1 |
| 112 | 5.50 | 8.3 | 0.233 | 0.3586 | 0.1 |
| 113 | 5.57 | 8.3 | 0.275 | 0.4015 | 0.1 |
| 114 | 5.62 | 8.2 | 0.309 | 0.3856 | 0.2 |
| 115 | 5.67 | 8.2 | 0.295 | 0.4070 | 0.1 |
| 116 | 5.72 | 8.2 | 0.236 | 0.3952 | 0.1 |
| 117 | 5.81 | 8.2 | 0.214 | 0.4201 | 0.1 |
| 118 | 5.86 | 8.2 | 0.233 | 0.4656 | 0.1 |
| 119 | 5.92 | 8.2 | 0.319 | 0.4394 | 0.2 |
| 120 | 6.00 | 8.2 | 0.312 | 0.4671 | 0.1 |
| 121 | 6.06 | 8.2 | 0.296 | 0.3637 | 0.1 |
| 122 | 6.14 | 8.1 | 0.242 | 0.4957 | 0.1 |
| 123 | 6.19 | 8.1 | 0.279 | 0.5226 | 0.1 |
| 124 | 6.25 | 8.1 | 0.171 | 0.4417 | 0.0 |
| 125 | 6.29 | 8.1 | 0.157 | 0.4102 | 0.0 |
| 126 | 6.32 | 8.1 | 0.167 | 0.3915 | 0.0 |
| 127 | 6.36 | 8.1 | 0.220 | 0.4279 | 0.1 |
| 128 | 6.41 | 8.1 | 0.158 | 0.4308 | 0.0 |
| 129 | 6.45 | 8.1 | 0.191 | 0.5562 | 0.0 |
| 130 | 6.52 | 8.1 | 0.213 | 0.5079 | 0.0 |
| 131 | 6.60 | 8.0 | 0.234 | 0.5387 | 0.1 |
| 132 | 6.64 | 8.0 | 0.247 | 0.6081 | 0.1 |
| 133 | 6.71 | 8.0 | 0.385 | 0.6030 | 0.2 |
| 134 | 6.78 | 8.0 | 0.368 | 0.8898 | 0.1 |
| 135 | 6.87 | 8.0 | 0.214 | 0.7859 | 0.1 |
| 136 | 6.93 | 8.0 | 0.174 | 0.6612 | 0.0 |
| 137 | 6.98 | 8.0 | 0.147 | 0.5467 | 0.0 |
| 138 | 7.03 | 7.9 | 0.173 | 0.5217 | 0.0 |
| 139 | 7.08 | 7.9 | 0.204 | 0.4903 | 0.0 |
| 140 | 7.11 | 7.9 | 0.189 | 0.4845 | 0.1 |
| 141 | 7.14 | 7.9 | 0.190 | 0.5034 | 0.0 |
| 142 | 7.18 | 7.9 | 0.161 | 0.4587 | 0.0 |
| 143 | 7.21 | 7.9 | 0.163 | 0.5239 | 0.0 |
| 144 | 7.24 | 7.9 | 0.182 | 0.5388 | 0.0 |
| 145 | 7.28 | 7.9 | 0.157 | 0.4785 | 0.0 |
| 146 | 7.34 | 7.9 | 0.205 | 0.3588 | 0.1 |
| 147 | 7.37 | 7.9 | 0.227 | 0.3541 | 0.1 |
| 148 | 7.40 | 7.9 | 0.326 | 0.3586 | 0.2 |
| 149 | 7.44 | 7.8 | 0.274 | 0.3257 | 0.2 |
| 150 | 7.48 | 7.8 | 0.268 | 0.3395 | 0.1 |
| 151 | 7.51 | 7.8 | 0.393 | 0.3614 | 0.3 |
| 152 | 7.55 | 7.8 | 0.251 | 0.3915 | 0.1 |
| 153 | 7.59 | 7.8 | 0.274 | 0.3810 | 0.1 |
| 154 | 7.63 | 7.8 | 0.278 | 0.4314 | 0.1 |
| 155 | 7.66 | 7.8 | 0.211 | 0.5278 | 0.1 |
| 156 | 7.71 | 7.8 | 0.244 | 0.3341 | 0.1 |
| 157 | 7.75 | 7.8 | 0.423 | 0.3490 | 0.3 |
| 158 | 7.81 | 7.8 | 0.322 | 0.3591 | 0.2 |
| 159 | 7.86 | 7.7 | 0.328 | 0.3260 | 0.2 |
| 160 | 7.92 | 7.7 | 0.249 | 0.2885 | 0.1 |
| 161 | 8.00 | 7.7 | 0.287 | 0.2930 | 0.2 |
| 162 | 8.05 | 7.7 | 0.216 | 0.3522 | 0.1 |
| 163 | 8.10 | 7.7 | 0.207 | 0.3466 | 0.1 |
| 164 | 8.15 | 7.7 | 0.266 | 0.3415 | 0.1 |
| 165 | 8.20 | 7.7 | 0.179 | 0.3219 | 0.1 |
| 166 | 8.25 | 7.6 | 0.224 | 0.3464 | 0.1 |
| 167 | 8.29 | 7.6 | 0.213 | 0.3407 | 0.1 |
| 168 | 8.35 | 7.6 | 0.265 | 0.3556 | 0.1 |
| 169 | 8.40 | 7.6 | 0.289 | 0.3829 | 0.1 |
| 170 | 8.45 | 7.6 | 0.233 | 0.3755 | 0.1 |
| 171 | 8.49 | 7.6 | 0.268 | 0.4201 | 0.1 |
| 172 | 8.56 | 7.6 | 0.231 | 0.4042 | 0.1 |
| 173 | 8.62 | 7.5 | 0.238 | 0.4111 | 0.1 |
| 174 | 8.67 | 7.5 | 0.214 | 0.4551 | 0.1 |
| 175 | 8.73 | 7.5 | 0.252 | 0.3624 | 0.1 |
| 176 | 8.79 | 7.5 | 0.331 | 0.3634 | 0.2 |
| 177 | 8.92 | 7.5 | 0.363 | 0.2439 | 0.4 |
| 178 | 9.02 | 7.4 | 0.290 | 0.2556 | 0.3 |
| 179 | 9.09 | 7.4 | 0.330 | 0.2898 | 0.4 |
| 180 | 9.30 | 7.4 | 0.293 | 0.2831 | 0.2 |

The heat capacity comes to 1.50 MJ/(m³ K), and the last column to 0.444 W/(m K). The mean mode moves at 0.39 km/s and has a width of 0.27 THz, against a mean spacing between branches of 9.48/180 = 0.053 THz. Weighted by the particle conductivity, the median speed is 1.49 km/s, the median lifetime 5.2 ps and the median mean free path 6.9 nm.

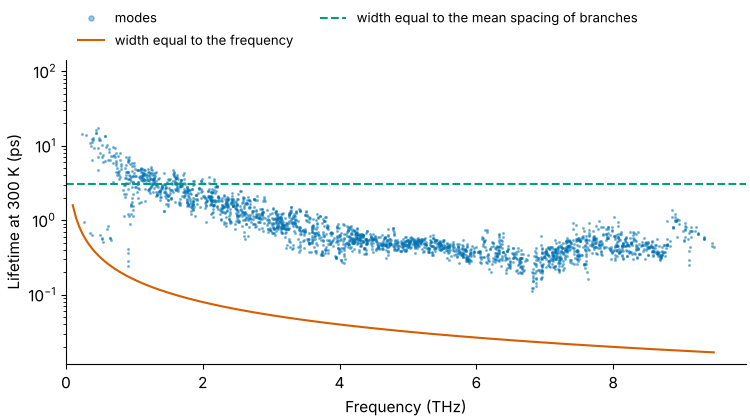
The lifetimes at 300 K of 2,500 modes of ordering F1-39, picked at random from the mesh's distinct wave vectors. Modes below the dashed line overlap their neighbours, as do some above it where branches crowd. Below the solid line a mode would hardly oscillate, and none of those drawn lies there.

#### The conductivity

Conductivities are in W/(m K). x, y and z are the Cartesian axes in which the conventional cell's unit vectors are a = (1.000, 0.001, 0.000), b = (−0.001, 1.000, −0.001), c = (−0.002, −0.315, 0.949).

| T (K) | xx | yy | zz | yz | xz | xy | Mean as particles | Mean between branches | Mean in total | Width ÷ frequency, capped at 100%, mean by heat capacity |
| --- | --- | --- | --- | --- | --- | --- | --- | --- | --- | --- |
| 50 | 6.517 | 1.764 | 1.453 | −0.533 | −0.053 | −0.065 | 3.152 | 0.092 | 3.244 | 0.8% |
| 100 | 3.242 | 0.918 | 0.731 | −0.317 | −0.021 | −0.026 | 1.418 | 0.212 | 1.630 | 1.8% |
| 150 | 2.267 | 0.713 | 0.556 | −0.266 | −0.012 | −0.016 | 0.911 | 0.268 | 1.179 | 2.8% |
| 200 | 1.802 | 0.623 | 0.480 | −0.242 | −0.009 | −0.011 | 0.673 | 0.295 | 0.968 | 3.8% |
| 300 | 1.341 | 0.536 | 0.411 | −0.213 | −0.005 | −0.007 | 0.444 | 0.318 | 0.762 | 5.7% |
| 400 | 1.109 | 0.493 | 0.378 | −0.196 | −0.004 | −0.006 | 0.332 | 0.328 | 0.660 | 7.7% |
| 500 | 0.967 | 0.467 | 0.360 | −0.183 | −0.003 | −0.005 | 0.265 | 0.332 | 0.598 | 9.6% |
| 600 | 0.870 | 0.450 | 0.348 | −0.173 | −0.003 | −0.004 | 0.221 | 0.335 | 0.556 | 11.5% |
| 750 | 0.773 | 0.432 | 0.338 | −0.161 | −0.002 | −0.004 | 0.177 | 0.338 | 0.514 | 14.2% |
| 900 | 0.706 | 0.421 | 0.332 | −0.152 | −0.002 | −0.004 | 0.147 | 0.339 | 0.486 | 17.0% |

At 300 K the principal values are 0.251, 0.696 and 1.34, and the terms between branches give 42% of the mean. From 300 to 600 K the mean goes as T to the power −0.46, where particles with a classical heat capacity would give −1. The value at 50 K hangs on few modes, and is the least sure.

With the heat capacity C, the mean conductivity gives the diffusivity κ/C, which sets how fast a change of temperature spreads, and the effusivity √(κC), which sets how much heat a surface takes up.

| T (K) | κ (W/(m K)) | C (MJ/(m³ K)) | Diffusivity (mm²/s) | Effusivity (W √s/(m² K)) |
| --- | --- | --- | --- | --- |
| 100 | 1.63 | 1.05 | 1.56 | 1310 |
| 300 | 0.762 | 1.50 | 0.509 | 1070 |
| 600 | 0.556 | 1.56 | 0.356 | 930 |

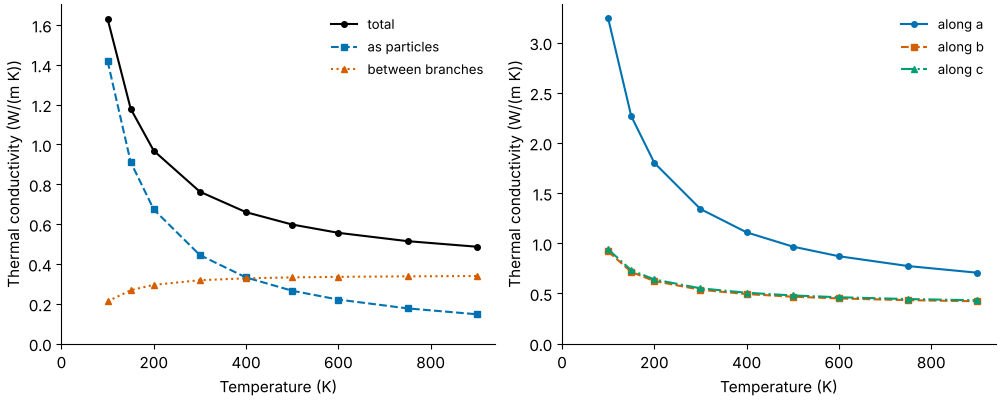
The lattice's thermal conductivity of ordering F1-39, from the first run (on a mesh, with Lorentzian lines), as the mean over directions with its two parts (left), and in total along the conventional cell's axes (right).

#### Which phonons carry it

| Frequency (THz) | Particle conductivity at 300 K (mW/(m K)) |
| --- | --- |
| 0.00 to 0.47 | 121.1 |
| 0.47 to 0.95 | 117.7 |
| 0.95 to 1.42 | 56.1 |
| 1.42 to 1.90 | 68.1 |
| 1.90 to 2.37 | 38.9 |
| 2.37 to 2.84 | 16.3 |
| 2.84 to 3.32 | 7.2 |
| 3.32 to 3.79 | 4.1 |
| 3.79 to 4.27 | 4.2 |
| 4.27 to 4.74 | 1.4 |
| 4.74 to 5.21 | 1.1 |
| 5.21 to 5.69 | 1.1 |
| 5.69 to 6.16 | 0.7 |
| 6.16 to 6.64 | 0.5 |
| 6.64 to 7.11 | 0.5 |
| 7.11 to 7.58 | 1.3 |
| 7.58 to 8.06 | 1.3 |
| 8.06 to 8.53 | 0.9 |
| 8.53 to 9.01 | 1.1 |
| 9.01 to 9.48 | 0.6 |

| Mean free path up to (nm) | Share of the particle conductivity |
| --- | --- |
| 0.12 | 0.5% |
| 0.24 | 1.8% |
| 0.48 | 3.7% |
| 0.96 | 7.7% |
| 1.9 | 15.2% |
| 3.9 | 34.5% |
| 7.7 | 51.8% |
| 15 | 67.7% |
| 31 | 86.7% |
| 62 | 98.6% |

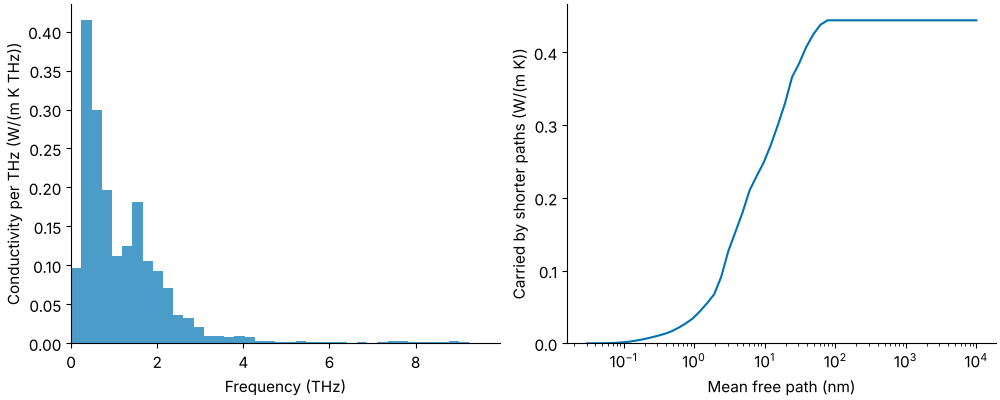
Which phonons of ordering F1-39 carry the particle part of the conductivity at 300 K, by frequency (left) and accumulated over mean free path (right). Half of it comes from under 0.8 THz, and half from paths shorter than 6.9 nm.

Walls a distance L apart add a rate of about v/L to each mode. This is the mean conductivity with them, taking the terms between branches as unchanged, beside that of an isotopically pure crystal.

| T (K) | Large crystal | L = 10 nm | L = 30 nm | L = 100 nm | L = 1,000 nm | No isotopes |
| --- | --- | --- | --- | --- | --- | --- |
| 100 | 1.63 | 0.679 | 0.961 | 1.26 | 1.57 | 1.65 |
| 300 | 0.762 | 0.568 | 0.652 | 0.715 | 0.757 | 0.765 |
| 600 | 0.556 | 0.488 | 0.522 | 0.543 | 0.555 | 0.557 |

#### Convergence

At 300 K, as means over directions in W/(m K):

| Run | Wave vectors | Range of the constants (Å) | As particles | Between branches | Total |
| --- | --- | --- | --- | --- | --- |
| Main | 108 | 6.28 | 0.444 | 0.318 | 0.762 |
| Coarser mesh | 32 | 6.28 | 0.339 | 0.334 | 0.673 |
| Coarser mesh and shorter range | 32 | 5.15 | 0.335 | 0.334 | 0.669 |

The runs' differences give an error bar on the mean at 300 K. Where the finer mesh gives more, what a mesh misses is taken to go as its spacing.

| Source | Arithmetic | Change (W/(m K)) |
| --- | --- | --- |
| Mesh, carried on to an endless one | (0.762 − 0.673)/(∛(108/32) − 1) | 0.178 |
| Range of the constants | 0.669 − 0.673 | −0.004 |

The root of the sum of their squares is 0.178 W/(m K).

A finite mesh misses the longest sound waves, and relaxation times treat collisions that keep the crystal momentum as if they resisted the flow. Both tend to make the value too low, and leaving out four-phonon scattering and defects makes it too high.

### Ordering F1-1

The structure (60 atoms in the primitive cell) is at rest in the potential, and its harmonic constants come from a supercell of 300 atoms.

#### How anharmonic it is

Six supercells were drawn at each temperature from the harmonic phonons' own distribution of displacements, with zero-point motion and without modes under 0.3 THz. The measure is the rms of the force that the harmonic constants miss, over the rms of the whole force. Perturbation theory is taken here to be rough where that passes 0.4.

| T (K) | All atoms | Cl | Zn | Dy | Bi |
| --- | --- | --- | --- | --- | --- |
| 100 | 0.215 | 0.203 | 0.218 | 0.189 | 0.262 |
| 300 | 0.321 | 0.308 | 0.324 | 0.314 | 0.358 |
| 600 | 0.440 | 0.429 | 0.426 | 0.388 | 0.497 |

#### Third-order force constants

Each atom of the primitive cell was moved by ±0.03 Å along each axis, together with each atom within 6.30 Å of it, in a supercell of 240 atoms. That took 85,896 supercells. From the force F on a third atom, Φ = −[F(+,+) − F(+,−) − F(−,+) + F(−,−)]/(4h²), where h is the step. The constants were kept for the 45,882 ordered sets of three atoms, the first in the primitive cell, that all lie within that range of one another. They should not depend on the order of the three, and averaging over the orders changed them by 1.21%. They should also sum to zero over any one atom, since moving the whole crystal costs nothing. The cut-off breaks that rule slightly, and restoring it changed them by 1.61%.

#### Widths

A mode decays into two others, or merges with one, at a rate given by the golden rule, and its width is that rate over 2π. The sum runs over a mesh of 108 wave vectors, of which 55 are distinct, with tetrahedra for the conservation of energy. Natural isotopes add a width that doesn't depend on temperature. Widths here are full widths in THz, and a lifetime is τ = 1/(2π × width). These are the optical modes at Γ. The rule fails for a mode that is wider than its frequency, and overstates the isotopes' width in a flat branch. No separate long-range electric term is added to the phonons, so the splitting of longitudinal from transverse optical modes is missing at Γ and rough near it.

| Mode | THz | Width at 100 K | 300 K | 600 K | From isotopes | Lifetime at 300 K (ps) |
| --- | --- | --- | --- | --- | --- | --- |
| 4 | 0.32 | 0.0047 | 0.0146 | 0.0294 | 0.0000 | 10.9 |
| 5 | 0.53 | 0.0059 | 0.0192 | 0.0388 | 0.0000 | 8.29 |
| 6 | 0.61 | 0.0089 | 0.0313 | 0.0638 | 0.0000 | 5.09 |
| 7 | 0.61 | 0.0060 | 0.0204 | 0.0415 | 0.0000 | 7.79 |
| 8 | 0.70 | 0.0148 | 0.0467 | 0.0939 | 0.0000 | 3.41 |
| 9 | 0.71 | 0.0065 | 0.0231 | 0.0471 | 0.0000 | 6.88 |
| 10 | 0.72 | 0.0116 | 0.0395 | 0.0803 | 0.0000 | 4.03 |
| 11 | 0.74 | 0.0127 | 0.0431 | 0.0874 | 0.0000 | 3.70 |
| 12 | 0.74 | 0.0122 | 0.0403 | 0.0816 | 0.0000 | 3.95 |
| 13 | 0.76 | 0.0133 | 0.0444 | 0.0899 | 0.0000 | 3.59 |
| 14 | 0.78 | 0.0125 | 0.0408 | 0.0824 | 0.0000 | 3.90 |
| 15 | 0.82 | 0.0091 | 0.0312 | 0.0635 | 0.0000 | 5.09 |
| 16 | 0.87 | 0.0119 | 0.0409 | 0.0833 | 0.0000 | 3.89 |
| 17 | 0.88 | 0.0116 | 0.0399 | 0.0811 | 0.0000 | 3.99 |
| 18 | 0.92 | 0.0078 | 0.0256 | 0.0516 | 0.0000 | 6.22 |
| 19 | 0.92 | 0.0098 | 0.0328 | 0.0664 | 0.0000 | 4.85 |
| 20 | 1.01 | 0.0286 | 0.0893 | 0.1795 | 0.0000 | 1.78 |
| 21 | 1.07 | 0.0109 | 0.0354 | 0.0716 | 0.0000 | 4.49 |
| 22 | 1.10 | 0.0126 | 0.0464 | 0.0951 | 0.0000 | 3.43 |
| 23 | 1.10 | 0.0180 | 0.0605 | 0.1226 | 0.0001 | 2.63 |
| 24 | 1.14 | 0.0485 | 0.1558 | 0.3142 | 0.0000 | 1.02 |
| 25 | 1.21 | 0.0123 | 0.0398 | 0.0804 | 0.0001 | 3.99 |
| 26 | 1.25 | 0.0137 | 0.0460 | 0.0932 | 0.0001 | 3.46 |
| 27 | 1.27 | 0.0157 | 0.0528 | 0.1070 | 0.0001 | 3.01 |
| 28 | 1.30 | 0.0185 | 0.0604 | 0.1220 | 0.0001 | 2.63 |
| 29 | 1.33 | 0.0130 | 0.0429 | 0.0867 | 0.0002 | 3.69 |
| 30 | 1.36 | 0.0254 | 0.0803 | 0.1617 | 0.0002 | 1.98 |
| 31 | 1.39 | 0.0135 | 0.0478 | 0.0973 | 0.0001 | 3.33 |
| 32 | 1.50 | 0.0386 | 0.1216 | 0.2447 | 0.0001 | 1.31 |
| 33 | 1.54 | 0.0252 | 0.0800 | 0.1612 | 0.0003 | 1.98 |
| 34 | 1.57 | 0.0142 | 0.0481 | 0.0976 | 0.0005 | 3.28 |
| 35 | 1.62 | 0.0235 | 0.0760 | 0.1534 | 0.0003 | 2.09 |
| 36 | 1.67 | 0.0265 | 0.0856 | 0.1726 | 0.0002 | 1.86 |
| 37 | 1.73 | 0.0208 | 0.0717 | 0.1458 | 0.0002 | 2.21 |
| 38 | 1.80 | 0.0223 | 0.0799 | 0.1632 | 0.0002 | 1.99 |
| 39 | 1.83 | 0.0229 | 0.0828 | 0.1691 | 0.0002 | 1.92 |
| 40 | 1.87 | 0.0194 | 0.0636 | 0.1286 | 0.0013 | 2.45 |
| 41 | 2.06 | 0.0401 | 0.1270 | 0.2555 | 0.0003 | 1.25 |
| 42 | 2.17 | 0.0258 | 0.0838 | 0.1692 | 0.0014 | 1.87 |
| 43 | 2.19 | 0.0520 | 0.1749 | 0.3548 | 0.0020 | 0.900 |
| 44 | 2.26 | 0.0443 | 0.1466 | 0.2967 | 0.0005 | 1.08 |
| 45 | 2.29 | 0.0342 | 0.1117 | 0.2255 | 0.0011 | 1.41 |
| 46 | 2.33 | 0.0591 | 0.1890 | 0.3808 | 0.0006 | 0.840 |
| 47 | 2.34 | 0.0515 | 0.1694 | 0.3425 | 0.0011 | 0.934 |
| 48 | 2.45 | 0.0238 | 0.0769 | 0.1552 | 0.0021 | 2.01 |
| 49 | 2.47 | 0.0255 | 0.0826 | 0.1668 | 0.0030 | 1.86 |
| 50 | 2.51 | 0.0299 | 0.0979 | 0.1979 | 0.0021 | 1.59 |
| 51 | 2.56 | 0.0391 | 0.1266 | 0.2554 | 0.0028 | 1.23 |
| 52 | 2.57 | 0.0578 | 0.1962 | 0.3980 | 0.0011 | 0.806 |
| 53 | 2.59 | 0.0668 | 0.2275 | 0.4613 | 0.0015 | 0.695 |
| 54 | 2.60 | 0.0276 | 0.0925 | 0.1874 | 0.0033 | 1.66 |
| 55 | 2.73 | 0.0531 | 0.1766 | 0.3575 | 0.0021 | 0.891 |
| 56 | 2.76 | 0.0453 | 0.1538 | 0.3121 | 0.0028 | 1.02 |
| 57 | 2.85 | 0.0335 | 0.1149 | 0.2334 | 0.0030 | 1.35 |
| 58 | 2.94 | 0.0708 | 0.2298 | 0.4640 | 0.0020 | 0.686 |
| 59 | 3.00 | 0.0591 | 0.1968 | 0.3987 | 0.0020 | 0.800 |
| 60 | 3.02 | 0.0814 | 0.2675 | 0.5406 | 0.0023 | 0.590 |
| 61 | 3.12 | 0.2123 | 0.6732 | 1.3552 | 0.0029 | 0.235 |
| 62 | 3.15 | 0.0825 | 0.2666 | 0.5380 | 0.0059 | 0.584 |
| 63 | 3.16 | 0.0903 | 0.2904 | 0.5855 | 0.0028 | 0.543 |
| 64 | 3.21 | 0.1008 | 0.3251 | 0.6558 | 0.0030 | 0.485 |
| 65 | 3.29 | 0.0638 | 0.2212 | 0.4499 | 0.0009 | 0.716 |
| 66 | 3.31 | 0.0456 | 0.1569 | 0.3189 | 0.0027 | 0.997 |
| 67 | 3.38 | 0.0518 | 0.1686 | 0.3405 | 0.0043 | 0.921 |
| 68 | 3.44 | 0.0814 | 0.2699 | 0.5462 | 0.0041 | 0.581 |
| 69 | 3.50 | 0.0880 | 0.2821 | 0.5687 | 0.0035 | 0.557 |
| 70 | 3.54 | 0.0287 | 0.0988 | 0.2007 | 0.0033 | 1.56 |
| 71 | 3.60 | 0.1021 | 0.3285 | 0.6629 | 0.0049 | 0.477 |
| 72 | 3.63 | 0.0775 | 0.2538 | 0.5132 | 0.0052 | 0.614 |
| 73 | 3.67 | 0.0545 | 0.1792 | 0.3625 | 0.0020 | 0.878 |
| 74 | 3.71 | 0.1003 | 0.3337 | 0.6762 | 0.0056 | 0.469 |
| 75 | 3.77 | 0.1059 | 0.3411 | 0.6885 | 0.0049 | 0.460 |
| 76 | 3.81 | 0.0577 | 0.1934 | 0.3922 | 0.0051 | 0.802 |
| 77 | 3.83 | 0.0800 | 0.2575 | 0.5197 | 0.0028 | 0.611 |
| 78 | 3.88 | 0.0786 | 0.2534 | 0.5115 | 0.0044 | 0.617 |
| 79 | 3.98 | 0.0672 | 0.2243 | 0.4544 | 0.0032 | 0.700 |
| 80 | 4.01 | 0.0677 | 0.2322 | 0.4717 | 0.0032 | 0.676 |
| 81 | 4.06 | 0.0885 | 0.2775 | 0.5585 | 0.0019 | 0.570 |
| 82 | 4.13 | 0.0964 | 0.3088 | 0.6227 | 0.0073 | 0.503 |
| 83 | 4.16 | 0.0755 | 0.2500 | 0.5061 | 0.0044 | 0.626 |
| 84 | 4.18 | 0.0701 | 0.2372 | 0.4812 | 0.0036 | 0.661 |
| 85 | 4.26 | 0.0859 | 0.2762 | 0.5571 | 0.0046 | 0.567 |
| 86 | 4.31 | 0.0663 | 0.2162 | 0.4371 | 0.0086 | 0.708 |
| 87 | 4.32 | 0.0661 | 0.2157 | 0.4360 | 0.0037 | 0.725 |
| 88 | 4.35 | 0.0742 | 0.2420 | 0.4890 | 0.0047 | 0.645 |
| 89 | 4.40 | 0.0866 | 0.2744 | 0.5527 | 0.0100 | 0.560 |
| 90 | 4.43 | 0.1284 | 0.4051 | 0.8155 | 0.0026 | 0.390 |
| 91 | 4.48 | 0.0687 | 0.2363 | 0.4804 | 0.0110 | 0.644 |
| 92 | 4.51 | 0.1748 | 0.5372 | 1.0781 | 0.0043 | 0.294 |
| 93 | 4.58 | 0.1209 | 0.3758 | 0.7551 | 0.0053 | 0.418 |
| 94 | 4.59 | 0.1548 | 0.4787 | 0.9617 | 0.0019 | 0.331 |
| 95 | 4.74 | 0.0973 | 0.3024 | 0.6080 | 0.0186 | 0.496 |
| 96 | 4.83 | 0.1002 | 0.3055 | 0.6127 | 0.0087 | 0.507 |
| 97 | 4.87 | 0.0972 | 0.2953 | 0.5921 | 0.0102 | 0.521 |
| 98 | 4.87 | 0.0947 | 0.2851 | 0.5711 | 0.0119 | 0.536 |
| 99 | 4.93 | 0.0861 | 0.2670 | 0.5366 | 0.0047 | 0.586 |
| 100 | 4.97 | 0.1502 | 0.4492 | 0.8989 | 0.0155 | 0.342 |
| 101 | 5.00 | 0.1880 | 0.5624 | 1.1255 | 0.0095 | 0.278 |
| 102 | 5.05 | 0.0874 | 0.2672 | 0.5361 | 0.0158 | 0.562 |
| 103 | 5.07 | 0.0916 | 0.2860 | 0.5751 | 0.0075 | 0.542 |
| 104 | 5.10 | 0.0878 | 0.2672 | 0.5359 | 0.0140 | 0.566 |
| 105 | 5.16 | 0.1021 | 0.3204 | 0.6449 | 0.0062 | 0.487 |
| 106 | 5.19 | 0.1082 | 0.3297 | 0.6614 | 0.0085 | 0.471 |
| 107 | 5.21 | 0.1257 | 0.3834 | 0.7691 | 0.0082 | 0.406 |
| 108 | 5.25 | 0.2060 | 0.6143 | 1.2287 | 0.0137 | 0.253 |
| 109 | 5.32 | 0.1002 | 0.3029 | 0.6070 | 0.0068 | 0.514 |
| 110 | 5.34 | 0.0910 | 0.2755 | 0.5522 | 0.0122 | 0.553 |
| 111 | 5.35 | 0.0822 | 0.2500 | 0.5013 | 0.0130 | 0.605 |
| 112 | 5.39 | 0.0893 | 0.2686 | 0.5380 | 0.0149 | 0.561 |
| 113 | 5.41 | 0.0860 | 0.2583 | 0.5173 | 0.0095 | 0.594 |
| 114 | 5.43 | 0.0871 | 0.2686 | 0.5393 | 0.0125 | 0.566 |
| 115 | 5.58 | 0.0958 | 0.2846 | 0.5693 | 0.0069 | 0.546 |
| 116 | 5.62 | 0.1080 | 0.3198 | 0.6394 | 0.0065 | 0.488 |
| 117 | 5.79 | 0.1355 | 0.3902 | 0.7778 | 0.0031 | 0.405 |
| 118 | 5.87 | 0.1614 | 0.4561 | 0.9071 | 0.2210 | 0.235 |
| 119 | 6.03 | 0.1334 | 0.3938 | 0.7868 | 0.0013 | 0.403 |
| 120 | 6.06 | 0.1391 | 0.4052 | 0.8085 | 0.0061 | 0.387 |
| 121 | 6.15 | 0.0672 | 0.1987 | 0.3972 | 0.0203 | 0.727 |
| 122 | 6.20 | 0.0763 | 0.2193 | 0.4370 | 0.0427 | 0.608 |
| 123 | 6.26 | 0.1221 | 0.3464 | 0.6892 | 0.0032 | 0.455 |
| 124 | 6.29 | 0.2859 | 0.8550 | 1.7102 | 0.0125 | 0.183 |
| 125 | 6.30 | 0.0958 | 0.2783 | 0.5552 | 0.0120 | 0.548 |
| 126 | 6.35 | 0.1052 | 0.3061 | 0.6107 | 0.0417 | 0.458 |
| 127 | 6.40 | 0.1703 | 0.4879 | 0.9717 | 0.0553 | 0.293 |
| 128 | 6.45 | 0.1350 | 0.3943 | 0.7868 | 0.0303 | 0.375 |
| 129 | 6.45 | 0.1083 | 0.3069 | 0.6106 | 0.0351 | 0.465 |
| 130 | 6.50 | 0.1344 | 0.3965 | 0.7921 | 0.0010 | 0.400 |
| 131 | 6.56 | 0.0865 | 0.2509 | 0.5004 | 0.0401 | 0.547 |
| 132 | 6.61 | 0.2174 | 0.6325 | 1.2616 | 0.0110 | 0.247 |
| 133 | 6.65 | 0.2141 | 0.6134 | 1.2214 | 0.0182 | 0.252 |
| 134 | 6.68 | 0.3672 | 1.0799 | 2.1562 | 0.0276 | 0.144 |
| 135 | 6.86 | 0.0541 | 0.1579 | 0.3154 | 0.3740 | 0.299 |
| 136 | 6.93 | 0.1247 | 0.3583 | 0.7140 | 0.0876 | 0.357 |
| 137 | 6.96 | 0.3194 | 0.9370 | 1.8704 | 0.0284 | 0.165 |
| 138 | 6.99 | 0.1114 | 0.3222 | 0.6425 | 0.0531 | 0.424 |
| 139 | 7.07 | 0.1806 | 0.5148 | 1.0249 | 0.0282 | 0.293 |
| 140 | 7.12 | 0.2642 | 0.7491 | 1.4898 | 0.0535 | 0.198 |
| 141 | 7.14 | 0.1248 | 0.3485 | 0.6924 | 0.0360 | 0.414 |
| 142 | 7.18 | 0.1434 | 0.4089 | 0.8143 | 0.0847 | 0.322 |
| 143 | 7.23 | 0.1905 | 0.5499 | 1.0959 | 0.0236 | 0.278 |
| 144 | 7.28 | 0.2556 | 0.7335 | 1.4607 | 0.0166 | 0.212 |
| 145 | 7.31 | 0.2186 | 0.6165 | 1.2255 | 0.0705 | 0.232 |
| 146 | 7.44 | 0.0195 | 0.0624 | 0.1259 | 0.0322 | 1.68 |
| 147 | 7.48 | 0.1158 | 0.3244 | 0.6443 | 0.0366 | 0.441 |
| 148 | 7.54 | 0.0792 | 0.2139 | 0.4232 | 0.0628 | 0.575 |
| 149 | 7.58 | 0.0925 | 0.2527 | 0.5005 | 0.0387 | 0.546 |
| 150 | 7.63 | 0.0469 | 0.1376 | 0.2749 | 0.0247 | 0.981 |
| 151 | 7.65 | 0.0910 | 0.2427 | 0.4794 | 0.0389 | 0.565 |
| 152 | 7.65 | 0.0432 | 0.1260 | 0.2513 | 0.1433 | 0.591 |
| 153 | 7.70 | 0.0970 | 0.2672 | 0.5297 | 0.0155 | 0.563 |
| 154 | 7.72 | 0.1328 | 0.3649 | 0.7233 | 0.0164 | 0.417 |
| 155 | 7.74 | 0.0810 | 0.2171 | 0.4291 | 0.0318 | 0.639 |
| 156 | 7.74 | 0.0547 | 0.1498 | 0.2968 | 0.1197 | 0.591 |
| 157 | 7.77 | 0.1460 | 0.3907 | 0.7719 | 0.0105 | 0.397 |
| 158 | 7.87 | 0.1153 | 0.3149 | 0.6237 | 0.0134 | 0.485 |
| 159 | 7.93 | 0.1053 | 0.2827 | 0.5587 | 0.0172 | 0.531 |
| 160 | 7.96 | 0.1150 | 0.3181 | 0.6307 | 0.0186 | 0.473 |
| 161 | 8.00 | 0.1233 | 0.3360 | 0.6651 | 0.0060 | 0.465 |
| 162 | 8.09 | 0.1333 | 0.3488 | 0.6873 | 0.0305 | 0.420 |
| 163 | 8.13 | 0.1533 | 0.4069 | 0.8030 | 0.0158 | 0.377 |
| 164 | 8.22 | 0.2153 | 0.5706 | 1.1258 | 0.0100 | 0.274 |
| 165 | 8.31 | 0.1117 | 0.2995 | 0.5917 | 0.0225 | 0.494 |
| 166 | 8.39 | 0.1555 | 0.4057 | 0.7987 | 0.0295 | 0.366 |
| 167 | 8.41 | 0.1419 | 0.3576 | 0.7014 | 0.0206 | 0.421 |
| 168 | 8.44 | 0.1968 | 0.5076 | 0.9979 | 0.0331 | 0.294 |
| 169 | 8.53 | 0.1429 | 0.3575 | 0.7005 | 0.0250 | 0.416 |
| 170 | 8.57 | 0.1442 | 0.3564 | 0.6974 | 0.0245 | 0.418 |
| 171 | 8.60 | 0.1087 | 0.2815 | 0.5538 | 0.0550 | 0.473 |
| 172 | 8.63 | 0.1055 | 0.2649 | 0.5192 | 0.0221 | 0.554 |
| 173 | 8.71 | 0.1601 | 0.3983 | 0.7796 | 0.0659 | 0.343 |
| 174 | 8.71 | 0.1686 | 0.4060 | 0.7918 | 0.0726 | 0.333 |
| 175 | 8.78 | 0.0938 | 0.2399 | 0.4712 | 0.0581 | 0.534 |
| 176 | 8.79 | 0.1721 | 0.4199 | 0.8200 | 0.0459 | 0.342 |
| 177 | 8.88 | 0.0817 | 0.2110 | 0.4149 | 0.1305 | 0.466 |
| 178 | 8.99 | 0.0698 | 0.1806 | 0.3552 | 0.1591 | 0.469 |
| 179 | 9.13 | 0.0495 | 0.1272 | 0.2499 | 0.2732 | 0.397 |
| 180 | 9.54 | 0.1070 | 0.2614 | 0.5102 | 0.1469 | 0.390 |

Over the whole mesh at 300 K, with the branches numbered by frequency and the means weighted by heat capacity:

| Branch | Mean THz | Heat capacity (kJ/(m³ K)) | Mean speed (km/s) | Mean width (THz) | Particle conductivity (mW/(m K)) |
| --- | --- | --- | --- | --- | --- |
| 1 | 0.46 | 7.9 | 1.318 | 0.1654 | 62.2 |
| 2 | 0.72 | 8.3 | 0.872 | 0.0603 | 33.4 |
| 3 | 0.75 | 8.8 | 0.798 | 0.0806 | 33.1 |
| 4 | 0.81 | 8.8 | 0.783 | 0.0486 | 27.5 |
| 5 | 0.87 | 8.8 | 0.619 | 0.0400 | 12.2 |
| 6 | 0.91 | 8.8 | 0.595 | 0.0393 | 9.6 |
| 7 | 0.94 | 8.8 | 0.560 | 0.0381 | 9.2 |
| 8 | 0.99 | 8.8 | 0.589 | 0.0498 | 9.5 |
| 9 | 1.02 | 8.8 | 0.512 | 0.0449 | 6.9 |
| 10 | 1.05 | 8.8 | 0.483 | 0.0510 | 5.4 |
| 11 | 1.14 | 8.8 | 0.549 | 0.0553 | 5.3 |
| 12 | 1.19 | 8.8 | 0.582 | 0.0626 | 4.8 |
| 13 | 1.22 | 8.8 | 0.611 | 0.0663 | 6.0 |
| 14 | 1.26 | 8.8 | 0.596 | 0.0698 | 4.7 |
| 15 | 1.32 | 8.8 | 0.676 | 0.0607 | 5.8 |
| 16 | 1.35 | 8.8 | 0.654 | 0.0596 | 4.8 |
| 17 | 1.38 | 8.8 | 0.560 | 0.0613 | 3.8 |
| 18 | 1.42 | 8.8 | 0.670 | 0.0642 | 4.6 |
| 19 | 1.47 | 8.8 | 0.667 | 0.0713 | 5.1 |
| 20 | 1.53 | 8.8 | 0.756 | 0.0798 | 5.7 |
| 21 | 1.56 | 8.8 | 0.731 | 0.0718 | 5.9 |
| 22 | 1.60 | 8.8 | 0.638 | 0.0669 | 5.3 |
| 23 | 1.62 | 8.8 | 0.636 | 0.0705 | 6.1 |
| 24 | 1.66 | 8.8 | 0.591 | 0.0842 | 4.9 |
| 25 | 1.70 | 8.8 | 0.554 | 0.0696 | 4.2 |
| 26 | 1.76 | 8.8 | 0.737 | 0.0839 | 4.7 |
| 27 | 1.81 | 8.8 | 0.841 | 0.0648 | 6.6 |
| 28 | 1.85 | 8.8 | 0.832 | 0.0704 | 7.0 |
| 29 | 1.88 | 8.8 | 0.746 | 0.0766 | 5.5 |
| 30 | 1.91 | 8.8 | 0.738 | 0.0709 | 6.1 |
| 31 | 1.94 | 8.8 | 0.606 | 0.0837 | 3.3 |
| 32 | 1.98 | 8.8 | 0.722 | 0.0878 | 4.1 |
| 33 | 2.02 | 8.8 | 0.779 | 0.0969 | 7.0 |
| 34 | 2.06 | 8.8 | 0.716 | 0.0906 | 4.5 |
| 35 | 2.09 | 8.8 | 0.679 | 0.0936 | 3.8 |
| 36 | 2.13 | 8.8 | 0.706 | 0.1011 | 3.4 |
| 37 | 2.18 | 8.8 | 0.660 | 0.1309 | 2.6 |
| 38 | 2.24 | 8.8 | 0.700 | 0.1174 | 2.4 |
| 39 | 2.28 | 8.7 | 0.749 | 0.1173 | 3.5 |
| 40 | 2.32 | 8.7 | 0.787 | 0.1110 | 5.0 |
| 41 | 2.38 | 8.7 | 0.624 | 0.1256 | 2.2 |
| 42 | 2.43 | 8.7 | 0.889 | 0.1393 | 3.6 |
| 43 | 2.48 | 8.7 | 0.614 | 0.1434 | 1.8 |
| 44 | 2.53 | 8.7 | 0.489 | 0.1369 | 1.2 |
| 45 | 2.58 | 8.7 | 0.454 | 0.1302 | 0.9 |
| 46 | 2.61 | 8.7 | 0.504 | 0.1432 | 1.1 |
| 47 | 2.65 | 8.7 | 0.505 | 0.1304 | 1.2 |
| 48 | 2.70 | 8.7 | 0.679 | 0.1476 | 2.2 |
| 49 | 2.75 | 8.7 | 0.487 | 0.1625 | 1.7 |
| 50 | 2.78 | 8.7 | 0.508 | 0.1660 | 1.1 |
| 51 | 2.82 | 8.7 | 0.403 | 0.1471 | 0.8 |
| 52 | 2.86 | 8.7 | 0.354 | 0.1605 | 0.7 |
| 53 | 2.90 | 8.7 | 0.377 | 0.1481 | 0.7 |
| 54 | 2.94 | 8.7 | 0.508 | 0.1403 | 1.6 |
| 55 | 2.99 | 8.7 | 0.462 | 0.1802 | 1.1 |
| 56 | 3.03 | 8.7 | 0.357 | 0.1961 | 0.5 |
| 57 | 3.08 | 8.7 | 0.627 | 0.1802 | 1.6 |
| 58 | 3.11 | 8.7 | 0.297 | 0.2180 | 0.3 |
| 59 | 3.16 | 8.7 | 0.318 | 0.1853 | 0.4 |
| 60 | 3.19 | 8.7 | 0.338 | 0.1873 | 0.7 |
| 61 | 3.22 | 8.7 | 0.286 | 0.2074 | 0.3 |
| 62 | 3.27 | 8.6 | 0.305 | 0.2073 | 0.3 |
| 63 | 3.30 | 8.6 | 0.244 | 0.2078 | 0.2 |
| 64 | 3.34 | 8.6 | 0.245 | 0.2137 | 0.2 |
| 65 | 3.41 | 8.6 | 0.472 | 0.1949 | 0.8 |
| 66 | 3.45 | 8.6 | 0.340 | 0.2486 | 0.2 |
| 67 | 3.49 | 8.6 | 0.310 | 0.2090 | 0.3 |
| 68 | 3.52 | 8.6 | 0.486 | 0.2390 | 0.6 |
| 69 | 3.58 | 8.6 | 0.465 | 0.2162 | 0.6 |
| 70 | 3.61 | 8.6 | 0.321 | 0.2520 | 0.2 |
| 71 | 3.66 | 8.6 | 0.275 | 0.3106 | 0.1 |
| 72 | 3.72 | 8.6 | 0.313 | 0.2856 | 0.2 |
| 73 | 3.74 | 8.6 | 0.349 | 0.2892 | 0.3 |
| 74 | 3.80 | 8.6 | 0.368 | 0.2947 | 0.3 |
| 75 | 3.85 | 8.6 | 0.323 | 0.2778 | 0.2 |
| 76 | 3.92 | 8.6 | 0.356 | 0.3423 | 0.3 |
| 77 | 3.96 | 8.6 | 0.355 | 0.2700 | 0.4 |
| 78 | 4.01 | 8.5 | 0.424 | 0.2625 | 0.4 |
| 79 | 4.06 | 8.5 | 0.387 | 0.3416 | 0.4 |
| 80 | 4.09 | 8.5 | 0.391 | 0.2476 | 0.4 |
| 81 | 4.14 | 8.5 | 0.373 | 0.2859 | 0.4 |
| 82 | 4.17 | 8.5 | 0.461 | 0.2661 | 0.6 |
| 83 | 4.20 | 8.5 | 0.377 | 0.2738 | 0.3 |
| 84 | 4.23 | 8.5 | 0.303 | 0.2885 | 0.2 |
| 85 | 4.27 | 8.5 | 0.235 | 0.3281 | 0.1 |
| 86 | 4.30 | 8.5 | 0.216 | 0.3271 | 0.1 |
| 87 | 4.34 | 8.5 | 0.194 | 0.3373 | 0.1 |
| 88 | 4.37 | 8.5 | 0.240 | 0.3099 | 0.1 |
| 89 | 4.43 | 8.5 | 0.164 | 0.3465 | 0.1 |
| 90 | 4.45 | 8.5 | 0.175 | 0.3238 | 0.1 |
| 91 | 4.49 | 8.5 | 0.195 | 0.3220 | 0.1 |
| 92 | 4.53 | 8.5 | 0.292 | 0.3134 | 0.2 |
| 93 | 4.60 | 8.5 | 0.395 | 0.3530 | 0.5 |
| 94 | 4.66 | 8.4 | 0.236 | 0.3908 | 0.1 |
| 95 | 4.71 | 8.4 | 0.238 | 0.3486 | 0.1 |
| 96 | 4.76 | 8.4 | 0.222 | 0.3267 | 0.1 |
| 97 | 4.79 | 8.4 | 0.210 | 0.3003 | 0.1 |
| 98 | 4.82 | 8.4 | 0.242 | 0.3173 | 0.1 |
| 99 | 4.85 | 8.4 | 0.244 | 0.3196 | 0.1 |
| 100 | 4.90 | 8.4 | 0.265 | 0.3553 | 0.1 |
| 101 | 4.97 | 8.4 | 0.218 | 0.3424 | 0.1 |
| 102 | 5.02 | 8.4 | 0.233 | 0.3468 | 0.1 |
| 103 | 5.06 | 8.4 | 0.198 | 0.3736 | 0.1 |
| 104 | 5.11 | 8.4 | 0.220 | 0.3548 | 0.1 |
| 105 | 5.16 | 8.4 | 0.242 | 0.3430 | 0.1 |
| 106 | 5.20 | 8.4 | 0.306 | 0.3571 | 0.1 |
| 107 | 5.25 | 8.3 | 0.271 | 0.3726 | 0.1 |
| 108 | 5.29 | 8.3 | 0.291 | 0.3687 | 0.1 |
| 109 | 5.35 | 8.3 | 0.294 | 0.3709 | 0.2 |
| 110 | 5.43 | 8.3 | 0.231 | 0.3649 | 0.1 |
| 111 | 5.48 | 8.3 | 0.288 | 0.3597 | 0.1 |
| 112 | 5.52 | 8.3 | 0.260 | 0.3644 | 0.1 |
| 113 | 5.58 | 8.3 | 0.316 | 0.3758 | 0.2 |
| 114 | 5.62 | 8.3 | 0.314 | 0.3645 | 0.2 |
| 115 | 5.68 | 8.3 | 0.291 | 0.3773 | 0.2 |
| 116 | 5.72 | 8.3 | 0.299 | 0.4207 | 0.2 |
| 117 | 5.81 | 8.2 | 0.242 | 0.4239 | 0.1 |
| 118 | 5.86 | 8.2 | 0.175 | 0.4525 | 0.0 |
| 119 | 5.92 | 8.2 | 0.294 | 0.4455 | 0.1 |
| 120 | 6.00 | 8.2 | 0.272 | 0.4337 | 0.1 |
| 121 | 6.04 | 8.2 | 0.250 | 0.4471 | 0.1 |
| 122 | 6.16 | 8.2 | 0.204 | 0.5607 | 0.0 |
| 123 | 6.22 | 8.2 | 0.258 | 0.5203 | 0.1 |
| 124 | 6.29 | 8.1 | 0.164 | 0.4584 | 0.0 |
| 125 | 6.32 | 8.1 | 0.192 | 0.4587 | 0.0 |
| 126 | 6.35 | 8.1 | 0.152 | 0.3905 | 0.0 |
| 127 | 6.39 | 8.1 | 0.191 | 0.4201 | 0.1 |
| 128 | 6.44 | 8.1 | 0.161 | 0.4221 | 0.0 |
| 129 | 6.48 | 8.1 | 0.136 | 0.4411 | 0.0 |
| 130 | 6.53 | 8.1 | 0.202 | 0.5389 | 0.0 |
| 131 | 6.60 | 8.1 | 0.249 | 0.6050 | 0.1 |
| 132 | 6.66 | 8.1 | 0.272 | 0.7396 | 0.1 |
| 133 | 6.73 | 8.0 | 0.382 | 0.5981 | 0.2 |
| 134 | 6.81 | 8.0 | 0.282 | 0.8150 | 0.1 |
| 135 | 6.88 | 8.0 | 0.252 | 0.6691 | 0.1 |
| 136 | 6.93 | 8.0 | 0.145 | 0.6167 | 0.0 |
| 137 | 6.98 | 8.0 | 0.183 | 0.6096 | 0.0 |
| 138 | 7.02 | 8.0 | 0.176 | 0.7294 | 0.0 |
| 139 | 7.06 | 8.0 | 0.250 | 0.6160 | 0.1 |
| 140 | 7.11 | 8.0 | 0.140 | 0.5293 | 0.0 |
| 141 | 7.14 | 7.9 | 0.156 | 0.4434 | 0.0 |
| 142 | 7.18 | 7.9 | 0.166 | 0.5183 | 0.0 |
| 143 | 7.22 | 7.9 | 0.174 | 0.4906 | 0.0 |
| 144 | 7.25 | 7.9 | 0.206 | 0.5941 | 0.1 |
| 145 | 7.29 | 7.9 | 0.191 | 0.5003 | 0.0 |
| 146 | 7.35 | 7.9 | 0.244 | 0.4338 | 0.1 |
| 147 | 7.39 | 7.9 | 0.271 | 0.3847 | 0.1 |
| 148 | 7.42 | 7.9 | 0.218 | 0.3702 | 0.1 |
| 149 | 7.45 | 7.9 | 0.249 | 0.3417 | 0.1 |
| 150 | 7.49 | 7.9 | 0.231 | 0.3308 | 0.1 |
| 151 | 7.52 | 7.9 | 0.306 | 0.3571 | 0.2 |
| 152 | 7.55 | 7.8 | 0.219 | 0.3861 | 0.1 |
| 153 | 7.60 | 7.8 | 0.247 | 0.4345 | 0.1 |
| 154 | 7.63 | 7.8 | 0.231 | 0.4028 | 0.1 |
| 155 | 7.66 | 7.8 | 0.222 | 0.3883 | 0.1 |
| 156 | 7.69 | 7.8 | 0.228 | 0.3925 | 0.1 |
| 157 | 7.76 | 7.8 | 0.330 | 0.3667 | 0.2 |
| 158 | 7.81 | 7.8 | 0.270 | 0.3887 | 0.1 |
| 159 | 7.86 | 7.8 | 0.287 | 0.3006 | 0.2 |
| 160 | 7.91 | 7.8 | 0.253 | 0.3220 | 0.1 |
| 161 | 7.98 | 7.7 | 0.256 | 0.2946 | 0.1 |
| 162 | 8.05 | 7.7 | 0.230 | 0.4484 | 0.1 |
| 163 | 8.10 | 7.7 | 0.226 | 0.3746 | 0.1 |
| 164 | 8.15 | 7.7 | 0.221 | 0.3503 | 0.1 |
| 165 | 8.20 | 7.7 | 0.260 | 0.3666 | 0.1 |
| 166 | 8.25 | 7.7 | 0.268 | 0.3544 | 0.1 |
| 167 | 8.29 | 7.7 | 0.257 | 0.3586 | 0.1 |
| 168 | 8.36 | 7.6 | 0.248 | 0.4060 | 0.1 |
| 169 | 8.41 | 7.6 | 0.274 | 0.4111 | 0.1 |
| 170 | 8.47 | 7.6 | 0.264 | 0.4372 | 0.1 |
| 171 | 8.52 | 7.6 | 0.258 | 0.4067 | 0.1 |
| 172 | 8.59 | 7.6 | 0.246 | 0.3858 | 0.1 |
| 173 | 8.65 | 7.6 | 0.205 | 0.4450 | 0.1 |
| 174 | 8.69 | 7.5 | 0.204 | 0.4477 | 0.0 |
| 175 | 8.75 | 7.5 | 0.225 | 0.3882 | 0.1 |
| 176 | 8.82 | 7.5 | 0.307 | 0.3679 | 0.2 |
| 177 | 8.91 | 7.5 | 0.285 | 0.2592 | 0.2 |
| 178 | 9.00 | 7.5 | 0.329 | 0.2124 | 0.4 |
| 179 | 9.09 | 7.4 | 0.307 | 0.2578 | 0.3 |
| 180 | 9.34 | 7.4 | 0.332 | 0.2877 | 0.2 |

The heat capacity comes to 1.50 MJ/(m³ K), and the last column to 0.399 W/(m K). The mean mode moves at 0.39 km/s and has a width of 0.28 THz, against a mean spacing between branches of 9.55/180 = 0.053 THz. Weighted by the particle conductivity, the median speed is 1.47 km/s, the median lifetime 4.3 ps and the median mean free path 6.0 nm.

#### The conductivity

Conductivities are in W/(m K). x, y and z are the Cartesian axes in which the conventional cell's unit vectors are a = (−1.000, 0.000, 0.002), b = (0.001, −1.000, 0.000), c = (−0.003, −0.320, 0.947).

| T (K) | xx | yy | zz | yz | xz | xy | Mean as particles | Mean between branches | Mean in total | Width ÷ frequency, capped at 100%, mean by heat capacity |
| --- | --- | --- | --- | --- | --- | --- | --- | --- | --- | --- |
| 50 | 6.609 | 1.254 | 0.885 | −0.685 | 0.128 | −0.239 | 2.822 | 0.094 | 2.916 | 0.8% |
| 100 | 3.272 | 0.702 | 0.483 | −0.382 | 0.049 | −0.092 | 1.273 | 0.213 | 1.486 | 1.9% |
| 150 | 2.288 | 0.577 | 0.395 | −0.309 | 0.032 | −0.057 | 0.819 | 0.268 | 1.087 | 3.0% |
| 200 | 1.818 | 0.522 | 0.358 | −0.273 | 0.024 | −0.043 | 0.605 | 0.294 | 0.899 | 4.0% |
| 300 | 1.352 | 0.469 | 0.325 | −0.234 | 0.017 | −0.030 | 0.399 | 0.316 | 0.715 | 6.0% |
| 400 | 1.117 | 0.442 | 0.310 | −0.211 | 0.014 | −0.024 | 0.299 | 0.325 | 0.623 | 8.0% |
| 500 | 0.974 | 0.426 | 0.303 | −0.195 | 0.011 | −0.021 | 0.239 | 0.329 | 0.568 | 10.0% |
| 600 | 0.877 | 0.415 | 0.300 | −0.182 | 0.010 | −0.019 | 0.199 | 0.332 | 0.531 | 11.9% |
| 750 | 0.779 | 0.405 | 0.297 | −0.168 | 0.008 | −0.017 | 0.159 | 0.335 | 0.494 | 14.9% |
| 900 | 0.712 | 0.398 | 0.297 | −0.156 | 0.007 | −0.016 | 0.132 | 0.337 | 0.469 | 17.8% |

At 300 K the principal values are 0.152, 0.640 and 1.35, and the terms between branches give 44% of the mean. From 300 to 600 K the mean goes as T to the power −0.43, where particles with a classical heat capacity would give −1. The value at 50 K hangs on few modes, and is the least sure.

With the heat capacity C, the mean conductivity gives the diffusivity κ/C, which sets how fast a change of temperature spreads, and the effusivity √(κC), which sets how much heat a surface takes up.

| T (K) | κ (W/(m K)) | C (MJ/(m³ K)) | Diffusivity (mm²/s) | Effusivity (W √s/(m² K)) |
| --- | --- | --- | --- | --- |
| 100 | 1.49 | 1.05 | 1.42 | 1250 |
| 300 | 0.715 | 1.50 | 0.476 | 1040 |
| 600 | 0.531 | 1.57 | 0.338 | 910 |

#### Which phonons carry it

| Frequency (THz) | Particle conductivity at 300 K (mW/(m K)) |
| --- | --- |
| 0.00 to 0.48 | 121.6 |
| 0.48 to 0.96 | 94.4 |
| 0.96 to 1.43 | 48.4 |
| 1.43 to 1.91 | 59.8 |
| 1.91 to 2.39 | 34.5 |
| 2.39 to 2.87 | 15.5 |
| 2.87 to 3.34 | 7.9 |
| 3.34 to 3.82 | 3.7 |
| 3.82 to 4.30 | 3.9 |
| 4.30 to 4.78 | 1.5 |
| 4.78 to 5.25 | 1.0 |
| 5.25 to 5.73 | 1.4 |
| 5.73 to 6.21 | 0.5 |
| 6.21 to 6.69 | 0.5 |
| 6.69 to 7.17 | 0.5 |
| 7.17 to 7.64 | 1.2 |
| 7.64 to 8.12 | 0.9 |
| 8.12 to 8.60 | 0.8 |
| 8.60 to 9.08 | 1.1 |
| 9.08 to 9.55 | 0.4 |

| Mean free path up to (nm) | Share of the particle conductivity |
| --- | --- |
| 0.12 | 0.6% |
| 0.24 | 2.0% |
| 0.48 | 4.3% |
| 0.96 | 9.1% |
| 1.9 | 17.9% |
| 3.9 | 38.9% |
| 7.7 | 54.9% |
| 15 | 70.2% |
| 31 | 83.4% |
| 62 | 87.7% |

Walls a distance L apart add a rate of about v/L to each mode. This is the mean conductivity with them, taking the terms between branches as unchanged, beside that of an isotopically pure crystal.

| T (K) | Large crystal | L = 10 nm | L = 30 nm | L = 100 nm | L = 1,000 nm | No isotopes |
| --- | --- | --- | --- | --- | --- | --- |
| 100 | 1.49 | 0.651 | 0.896 | 1.15 | 1.42 | 1.50 |
| 300 | 0.715 | 0.545 | 0.615 | 0.669 | 0.709 | 0.717 |
| 600 | 0.531 | 0.469 | 0.498 | 0.518 | 0.529 | 0.531 |

#### Convergence

At 300 K, as means over directions in W/(m K):

| Run | Wave vectors | Range of the constants (Å) | As particles | Between branches | Total |
| --- | --- | --- | --- | --- | --- |
| Main | 108 | 6.30 | 0.399 | 0.316 | 0.715 |
| Coarser mesh | 32 | 6.30 | 0.250 | 0.334 | 0.584 |
| Coarser mesh and shorter range | 32 | 5.16 | 0.265 | 0.335 | 0.599 |

The runs' differences give an error bar on the mean at 300 K. Where the finer mesh gives more, what a mesh misses is taken to go as its spacing.

| Source | Arithmetic | Change (W/(m K)) |
| --- | --- | --- |
| Mesh, carried on to an endless one | (0.715 − 0.584)/(∛(108/32) − 1) | 0.262 |
| Range of the constants | 0.599 − 0.584 | 0.015 |

The root of the sum of their squares is 0.262 W/(m K).

A finite mesh misses the longest sound waves, and relaxation times treat collisions that keep the crystal momentum as if they resisted the flow. Both tend to make the value too low, and leaving out four-phonon scattering and defects makes it too high.

### The polymorph's values

| T (K) | Mean over directions (W/(m K)) | Share from coherence between branches | Spread among orderings |
| --- | --- | --- | --- |
| 100 | 1.57 | 14% | 0.071 |
| 200 | 0.940 | 31% | 0.034 |
| 300 | 0.743 | 43% | 0.023 |
| 600 | 0.546 | 61% | 0.013 |
| 900 | 0.479 | 71% | 0.0085 |

At 300 K the mean is 0.74 ± 0.21 W/(m K). That bar is the mean's alone, and covers the mesh and the range of the third-order constants, but those constants weren't tested against DFT for ordering F1-39 or ordering F1-1. It doesn't cover the harmonic supercell's size, four-phonon scattering, the shift of frequencies with temperature or defects, which may matter more.

At 300 K ordering F1-39 conducts 1.34, 0.536 and 0.551 W/(m K) along its conventional axes a, b and c. Half of its particle part comes from mean free paths under 6.9 nm, and grains of 30 nm would bring the average over the orderings down to 0.636 W/(m K).

The error bar is the weighted mean of the orderings' own, which are 0.178 for ordering F1-39 and 0.262 for ordering F1-1. The formula for the coherence counts beating within one layer, chain or molecular unit as flow, even where no force joins that unit to the next. So it can overstate the conductivity across weak bonds, and with it the mean, which the bar doesn't cover. In ordering F1-39 a coarser mesh changes the value at 300 K by −12%, so it isn't converged to better than that. In ordering F1-1 a coarser mesh changes the value at 300 K by −18%, so it isn't converged to better than that. For these phonons DFT's structure of ordering F1-39 was relaxed afresh in the learned potential, which changed it by 0.0% in volume and up to 0.33 Å in an atom's place. The phonons are those of the result, which can differ from the search's structure too. With the force constants interpolated between the supercell's own wave vectors, ordering F1-39 has imaginary modes down to 0.41i THz, which are left out of any sum that meets them. They may be artefacts of that interpolation. False softness tends to overstate the atoms' thermal motion, and makes other values that hang on the lowest modes less sure. For these phonons DFT's structure of ordering F1-1 was relaxed afresh in the learned potential, which changed it by 0.1% in volume and up to 0.35 Å in an atom's place. The phonons are those of the result, which can differ from the search's structure too. With the force constants interpolated between the supercell's own wave vectors, ordering F1-1 has imaginary modes down to 0.54i THz, which are left out of any sum that meets them. They may be artefacts of that interpolation. False softness tends to overstate the atoms' thermal motion, and makes other values that hang on the lowest modes less sure. In ordering F1-39 43% of the rms force at 600 K isn't harmonic, so its values at that temperature and above are rough. For Bi in ordering F1-39 43% of the rms force isn't harmonic at 300 K, so that element's motion is rough from there. In ordering F1-1 44% of the rms force at 600 K isn't harmonic, so its values at that temperature and above are rough. No separate long-range electric term is added to the phonons, so the splitting of longitudinal from transverse optical modes is missing at Γ and rough near it. The values are for a perfect crystal, and assume that the phase survives at each temperature.



## Inelastic neutron scattering of polymorph F1

The phonons here are calculated in the learned interatomic potential that was used for the structure search.

A neutron that creates a phonon loses that phonon's energy, so the scattering at each momentum transfer Q maps the spectrum. For one mode of angular frequency ω and eigenvector e, the strength is |Σ b·exp(−Q·U·Q/2)·(Q·e)/√m|²·(n + 1)·ħ/(2ω). Σ runs over the primitive cell's N atoms, b is the natural element's coherent scattering length in pymatgen's table, U the atom's mean square displacement, m its mass and n the mode's occupation. The dynamical matrix is taken at Q with the atoms' positions in its phases, so e already holds the phase factor through which the atoms interfere. S(Q, E) is the sum of the strengths in an energy bin, averaged over the directions of Q, and divided by N and by the bin's width. Modes under 0.1 THz are left out.

Polymorph F1 is an ensemble of orderings. This covers ordering F1-39 (P1, 60 atoms) and ordering F1-1 (P1, 60 atoms), which stand for 59% and 41% of its weight at 300 K, each for itself and for any uncalculated orderings that are assigned to it.

### Ordering F1-39

The phonons are the learned potential's, from a supercell of 300 atoms. In each of 40 shells of Q, 0.25 1/Å thick, 100 vectors were drawn at random. The table gives S(Q, E) in thousandths of fm² per meV and atom, averaged over ranges of Q in 1/Å. Empty rows are skipped. Below the optical modes the scattering comes from few of the vectors, and is the least sure. Warming fills the low modes, but its thermal factor also weakens every one-phonon line, so the warm spectrum can lie under the cold one at high energies.

| Energy (meV) | 20 K, Q 0 to 2 | 20 K, Q 2 to 4 | 20 K, Q 4 to 6 | 20 K, Q 6 to 8 | 20 K, Q 8 to 10 | 300 K, Q 2 to 10 |
| --- | --- | --- | --- | --- | --- | --- |
| 0.0 to 1.0 | 5.3 | 156.7 | 219.3 | 490.7 | 633.3 | 1878.4 |
| 1.0 to 2.0 | 11.1 | 165.6 | 293.8 | 561.2 | 742.5 | 1661.9 |
| 2.0 to 3.1 | 9.5 | 129.1 | 306.0 | 525.3 | 729.2 | 1278.1 |
| 3.1 to 4.1 | 11.3 | 167.5 | 363.2 | 687.6 | 999.9 | 1290.5 |
| 4.1 to 5.1 | 12.6 | 180.6 | 406.6 | 765.8 | 1069.9 | 1222.8 |
| 5.1 to 6.1 | 10.5 | 133.7 | 335.2 | 564.6 | 809.6 | 836.2 |
| 6.1 to 7.1 | 9.4 | 120.9 | 283.6 | 516.6 | 736.6 | 625.4 |
| 7.1 to 8.2 | 10.2 | 130.4 | 322.0 | 562.9 | 793.9 | 638.4 |
| 8.2 to 9.2 | 10.3 | 107.5 | 266.8 | 460.2 | 661.0 | 407.3 |
| 9.2 to 10.2 | 11.3 | 103.6 | 258.7 | 446.3 | 654.6 | 385.7 |
| 10.2 to 11.2 | 12.7 | 118.8 | 284.4 | 489.5 | 741.5 | 418.0 |
| 11.2 to 12.2 | 9.6 | 88.0 | 228.5 | 393.8 | 604.1 | 304.6 |
| 12.2 to 13.2 | 12.6 | 112.1 | 291.4 | 498.7 | 756.1 | 398.1 |
| 13.2 to 14.3 | 10.5 | 90.7 | 230.4 | 412.2 | 595.9 | 302.6 |
| 14.3 to 15.3 | 10.0 | 89.2 | 229.7 | 395.3 | 584.8 | 304.9 |
| 15.3 to 16.3 | 7.8 | 64.8 | 164.3 | 273.4 | 415.8 | 191.1 |
| 16.3 to 17.3 | 10.8 | 83.0 | 211.6 | 380.6 | 542.5 | 232.9 |
| 17.3 to 18.3 | 12.7 | 90.8 | 253.4 | 430.1 | 623.5 | 273.1 |
| 18.3 to 19.4 | 10.4 | 68.8 | 180.6 | 325.2 | 451.4 | 196.3 |
| 19.4 to 20.4 | 9.3 | 64.7 | 157.6 | 280.8 | 404.0 | 169.4 |
| 20.4 to 21.4 | 11.5 | 73.5 | 184.9 | 325.8 | 471.9 | 193.0 |
| 21.4 to 22.4 | 9.7 | 56.8 | 137.5 | 254.1 | 358.4 | 148.4 |
| 22.4 to 23.4 | 7.5 | 47.9 | 121.6 | 222.4 | 307.5 | 127.9 |
| 23.4 to 24.5 | 7.5 | 44.2 | 115.5 | 213.8 | 305.5 | 116.2 |
| 24.5 to 25.5 | 6.1 | 32.7 | 83.6 | 142.2 | 215.3 | 85.0 |
| 25.5 to 26.5 | 10.1 | 56.5 | 148.2 | 270.1 | 395.0 | 155.4 |
| 26.5 to 27.5 | 7.7 | 43.1 | 99.5 | 188.0 | 268.4 | 104.8 |
| 27.5 to 28.5 | 4.8 | 29.8 | 74.5 | 135.9 | 185.1 | 67.8 |
| 28.5 to 29.6 | 7.7 | 47.7 | 119.5 | 222.1 | 316.1 | 97.6 |
| 29.6 to 30.6 | 9.7 | 51.4 | 139.4 | 261.0 | 367.0 | 116.1 |
| 30.6 to 31.6 | 8.8 | 45.1 | 114.4 | 205.5 | 309.0 | 92.9 |
| 31.6 to 32.6 | 7.2 | 35.7 | 92.0 | 160.1 | 231.8 | 67.5 |
| 32.6 to 33.6 | 5.9 | 30.2 | 79.0 | 136.7 | 203.1 | 56.0 |
| 33.6 to 34.7 | 6.9 | 33.5 | 92.0 | 158.4 | 241.4 | 70.9 |
| 34.7 to 35.7 | 5.8 | 28.0 | 73.0 | 129.1 | 198.4 | 59.0 |
| 35.7 to 36.7 | 5.1 | 24.2 | 66.2 | 109.9 | 162.3 | 46.3 |
| 36.7 to 37.7 | 2.6 | 11.7 | 38.5 | 59.9 | 89.3 | 18.1 |
| 37.7 to 38.7 | 0.9 | 4.4 | 12.0 | 22.2 | 32.4 | 6.4 |
| 38.7 to 39.7 | 0.4 | 1.8 | 4.6 | 8.0 | 12.6 | 2.5 |

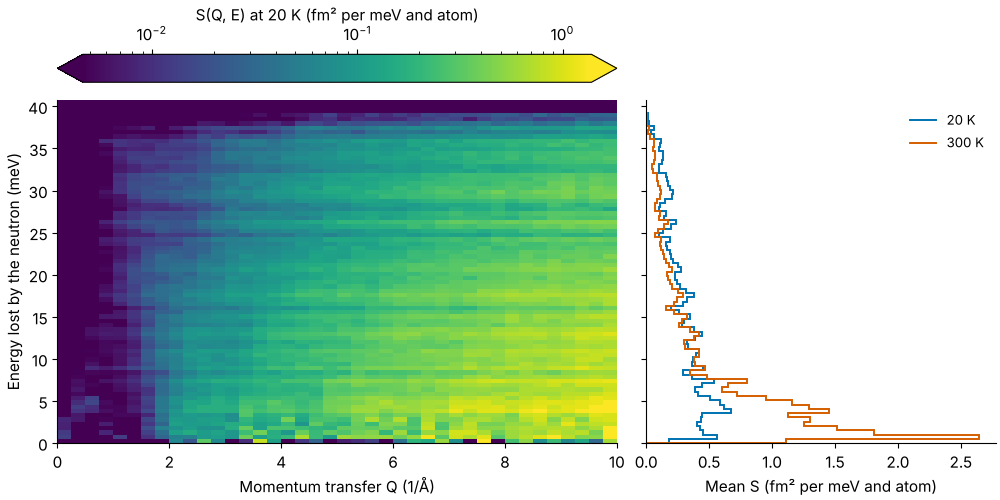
The coherent one-phonon scattering by a powder of ordering F1-39 at 20 K (left, on a logarithmic scale), and its mean over Q from 2 to 10 1/Å at two temperatures (right). The speckle comes from sampling 100 vectors in each shell of Q.

These are the peaks of the mean spectrum at 20 K. A peak is a bin, 0.51 meV wide, that stands over three combined standard errors above the dip between it and any higher one. The search starts after the first bin that lies wholly above 0.1 THz, and at most the ten highest are listed.

| Energy (meV) | THz | S (fm² per meV and atom) | Standard error of S over ten batches of directions |
| --- | --- | --- | --- |
| 3.8 | 0.92 | 0.6697 | ±0.0177 |
| 7.4 | 1.79 | 0.5394 | ±0.0109 |
| 8.9 | 2.16 | 0.4541 | ±0.0105 |
| 11.0 | 2.65 | 0.4200 | ±0.0048 |
| 13.0 | 3.14 | 0.4393 | ±0.0077 |
| 15.0 | 3.63 | 0.3470 | ±0.0041 |
| 17.6 | 4.25 | 0.3802 | ±0.0052 |
| 20.6 | 4.99 | 0.2759 | ±0.0041 |
| 26.2 | 6.35 | 0.2398 | ±0.0051 |
| 29.8 | 7.21 | 0.2166 | ±0.0033 |

### Ordering F1-1

The phonons are the learned potential's, from a supercell of 300 atoms. In each of 40 shells of Q, 0.25 1/Å thick, 100 vectors were drawn at random. The table gives S(Q, E) in thousandths of fm² per meV and atom, averaged over ranges of Q in 1/Å. Empty rows are skipped. Below the optical modes the scattering comes from few of the vectors, and is the least sure. Warming fills the low modes, but its thermal factor also weakens every one-phonon line, so the warm spectrum can lie under the cold one at high energies.

| Energy (meV) | 20 K, Q 0 to 2 | 20 K, Q 2 to 4 | 20 K, Q 4 to 6 | 20 K, Q 6 to 8 | 20 K, Q 8 to 10 | 300 K, Q 2 to 10 |
| --- | --- | --- | --- | --- | --- | --- |
| 0.0 to 1.0 | 7.2 | 112.7 | 206.2 | 545.0 | 691.5 | 1957.9 |
| 1.0 to 2.1 | 10.4 | 138.6 | 236.6 | 524.8 | 672.3 | 1597.7 |
| 2.1 to 3.1 | 9.9 | 138.3 | 326.4 | 536.0 | 702.1 | 1372.0 |
| 3.1 to 4.1 | 11.2 | 160.0 | 370.5 | 695.0 | 1005.9 | 1380.2 |
| 4.1 to 5.1 | 12.0 | 174.5 | 398.8 | 744.6 | 1046.8 | 1257.1 |
| 5.1 to 6.2 | 10.8 | 136.4 | 324.5 | 565.7 | 805.6 | 880.7 |
| 6.2 to 7.2 | 9.3 | 117.8 | 282.3 | 514.5 | 743.6 | 660.0 |
| 7.2 to 8.2 | 9.9 | 132.7 | 324.8 | 562.7 | 791.4 | 692.0 |
| 8.2 to 9.2 | 10.2 | 105.4 | 257.7 | 452.6 | 651.6 | 435.4 |
| 9.2 to 10.3 | 12.7 | 113.4 | 284.7 | 490.8 | 739.9 | 457.4 |
| 10.3 to 11.3 | 12.0 | 112.5 | 278.8 | 477.3 | 717.6 | 433.6 |
| 11.3 to 12.3 | 10.2 | 93.4 | 240.8 | 416.5 | 642.0 | 344.3 |
| 12.3 to 13.3 | 11.7 | 105.3 | 275.7 | 478.1 | 725.0 | 407.2 |
| 13.3 to 14.4 | 10.1 | 88.4 | 219.7 | 393.5 | 584.4 | 313.8 |
| 14.4 to 15.4 | 10.8 | 91.9 | 250.0 | 424.7 | 626.0 | 341.1 |
| 15.4 to 16.4 | 8.1 | 65.5 | 163.2 | 280.7 | 419.6 | 199.0 |
| 16.4 to 17.5 | 11.1 | 84.9 | 218.7 | 384.1 | 578.2 | 258.3 |
| 17.5 to 18.5 | 13.5 | 94.4 | 253.5 | 440.9 | 618.0 | 292.9 |
| 18.5 to 19.5 | 9.0 | 61.8 | 164.7 | 288.7 | 407.9 | 185.2 |
| 19.5 to 20.5 | 10.6 | 71.7 | 173.9 | 316.6 | 450.8 | 197.6 |
| 20.5 to 21.6 | 10.8 | 67.0 | 165.3 | 299.1 | 429.9 | 185.6 |
| 21.6 to 22.6 | 8.8 | 52.3 | 129.9 | 231.0 | 329.2 | 145.9 |
| 22.6 to 23.6 | 7.5 | 48.8 | 128.9 | 227.8 | 326.2 | 139.1 |
| 23.6 to 24.6 | 7.6 | 46.3 | 118.4 | 221.0 | 319.0 | 126.7 |
| 24.6 to 25.7 | 5.3 | 29.3 | 70.2 | 128.3 | 184.8 | 79.1 |
| 25.7 to 26.7 | 9.8 | 55.0 | 144.3 | 262.2 | 387.1 | 159.5 |
| 26.7 to 27.7 | 7.9 | 43.3 | 104.1 | 198.9 | 277.9 | 114.4 |
| 27.7 to 28.8 | 4.7 | 30.2 | 77.4 | 133.9 | 193.4 | 70.5 |
| 28.8 to 29.8 | 8.7 | 50.9 | 130.3 | 243.9 | 347.9 | 111.7 |
| 29.8 to 30.8 | 8.7 | 46.7 | 125.5 | 235.9 | 336.6 | 111.6 |
| 30.8 to 31.8 | 9.9 | 50.3 | 125.4 | 231.8 | 339.0 | 110.9 |
| 31.8 to 32.9 | 6.3 | 30.6 | 80.6 | 138.1 | 207.4 | 62.8 |
| 32.9 to 33.9 | 6.3 | 32.1 | 86.3 | 149.8 | 215.8 | 65.2 |
| 33.9 to 34.9 | 5.8 | 28.9 | 81.0 | 133.7 | 214.1 | 66.0 |
| 34.9 to 35.9 | 5.8 | 28.1 | 71.9 | 128.7 | 198.0 | 62.1 |
| 35.9 to 37.0 | 4.9 | 22.3 | 64.0 | 104.1 | 152.4 | 45.3 |
| 37.0 to 38.0 | 2.3 | 10.6 | 32.0 | 55.6 | 80.3 | 17.9 |
| 38.0 to 39.0 | 0.5 | 2.2 | 7.2 | 11.5 | 18.6 | 3.8 |
| 39.0 to 40.0 | 0.3 | 1.6 | 3.9 | 6.9 | 10.9 | 2.2 |

These are the peaks of the mean spectrum at 20 K. A peak is a bin, 0.51 meV wide, that stands over three combined standard errors above the dip between it and any higher one. The search starts after the first bin that lies wholly above 0.1 THz, and at most the ten highest are listed.

| Energy (meV) | THz | S (fm² per meV and atom) | Standard error of S over ten batches of directions |
| --- | --- | --- | --- |
| 3.9 | 0.93 | 0.6310 | ±0.0169 |
| 7.4 | 1.80 | 0.5629 | ±0.0114 |
| 9.0 | 2.17 | 0.4235 | ±0.0097 |
| 13.1 | 3.17 | 0.4175 | ±0.0068 |
| 15.1 | 3.66 | 0.3629 | ±0.0055 |
| 17.7 | 4.28 | 0.3930 | ±0.0034 |
| 19.8 | 4.78 | 0.2924 | ±0.0060 |
| 20.8 | 5.03 | 0.2458 | ±0.0047 |
| 26.4 | 6.39 | 0.2219 | ±0.0038 |
| 30.0 | 7.26 | 0.2162 | ±0.0028 |

### Limits

As a test, six supercells were drawn from the harmonic phonons' own distribution of displacements, with zero-point motion. This is the rms force that the harmonic constants miss in them, as a share of the whole, at the first of 100, 300 and 600 K where it passes 40%. A large share need not shift an element's mean frequency much.

| T (K) | All atoms of ordering F1-39 | Cl | Bi | Dy | Zn |
| --- | --- | --- | --- | --- | --- |
| 300 | 37% | 35% | 43% | 36% | 35% |
| 600 | 43% | 41% | 49% | 39% | 42% |

| T (K) | All atoms of ordering F1-1 | Cl | Zn | Dy | Bi |
| --- | --- | --- | --- | --- | --- |
| 600 | 44% | 43% | 43% | 39% | 50% |

The bars cover the sampling alone. Incoherent scattering, absorption, scattering by several phonons and the modes' widths are left out, as is which Q and E an instrument can reach. For these phonons DFT's structure of ordering F1-39 was relaxed afresh in the learned potential, which changed it by 0.0% in volume and up to 0.33 Å in an atom's place. The phonons are those of the result, which can differ from the search's structure too. With the force constants interpolated between the supercell's own wave vectors, ordering F1-39 has imaginary modes down to 0.41i THz, which are left out of any sum that meets them. They may be artefacts of that interpolation. False softness tends to overstate the atoms' thermal motion, and makes other values that hang on the lowest modes less sure. For these phonons DFT's structure of ordering F1-1 was relaxed afresh in the learned potential, which changed it by 0.1% in volume and up to 0.35 Å in an atom's place. The phonons are those of the result, which can differ from the search's structure too. With the force constants interpolated between the supercell's own wave vectors, ordering F1-1 has imaginary modes down to 0.54i THz, which are left out of any sum that meets them. They may be artefacts of that interpolation. False softness tends to overstate the atoms' thermal motion, and makes other values that hang on the lowest modes less sure. In ordering F1-39 43% of the rms force at 600 K isn't harmonic, so its values at that temperature and above are rough. For Bi in ordering F1-39 43% of the rms force isn't harmonic at 300 K, so that element's motion is rough from there. In ordering F1-1 44% of the rms force at 600 K isn't harmonic, so its values at that temperature and above are rough. No separate long-range electric term is added to the phonons, so the splitting of longitudinal from transverse optical modes is missing at Γ and rough near it. Neutrons are strongly absorbed by natural Dy, and that absorption is left out.

## Local structure and the atoms' vibrations of polymorph F1

The phonons here are calculated in the learned interatomic potential that was used for the structure search.

Total scattering and X-ray absorption fine structure see distances between atoms, blurred by vibration. Neighbours tend to move together, so the blur is less than their separate motions would give. For two atoms joined by the unit vector d, the mean square relative displacement is σ² = d·U₁·d + d·U₂·d − 2⟨(d·u₁)(d·u₂)⟩, where U is an atom's own mean square displacement and the last term is summed over all the phonons with their phases.

Polymorph F1 is an ensemble of orderings. This covers ordering F1-39 (P1, 60 atoms) and ordering F1-1 (P1, 60 atoms), which stand for 59% and 41% of its weight at 300 K, each for itself and for any uncalculated orderings that are assigned to it.

### Ordering F1-39

The phonons are the learned potential's, from a supercell of 300 atoms and a mesh of 20×4×4 wave vectors. Distances are those of its static structure, with no thermal expansion.

#### Near contacts

Each row is a set of contacts that symmetry makes equal, in the first shell of its two elements. Two elements are listed if their shortest distance is within 1.25 times the larger of their nearest-neighbour distances. A shell ends at the widest gap in their distances that begins within 1.35 times the shortest. σ² is in Å². The last column is the share of the two atoms' separate motion at 300 K that their moving together removes.

| Pair | Length (Å) | In the primitive cell | σ² at 20 K | σ² at 100 K | σ² at 200 K | σ² at 300 K | σ² at 450 K | σ² at 600 K | Correlation |
| --- | --- | --- | --- | --- | --- | --- | --- | --- | --- |
| Zn–Cl | 2.255 | 1 | 0.0025 | 0.0027 | 0.0034 | 0.0045 | 0.0062 | 0.0081 | 92% |
| Zn–Cl | 2.288 | 1 | 0.0027 | 0.0029 | 0.0037 | 0.0049 | 0.0069 | 0.0090 | 92% |
| Zn–Cl | 2.293 | 1 | 0.0027 | 0.0029 | 0.0038 | 0.0050 | 0.0071 | 0.0092 | 92% |
| Zn–Cl | 2.296 | 1 | 0.0027 | 0.0029 | 0.0038 | 0.0051 | 0.0071 | 0.0093 | 92% |
| Zn–Cl | 2.299 | 1 | 0.0028 | 0.0031 | 0.0041 | 0.0054 | 0.0077 | 0.0100 | 91% |
| Zn–Cl | 2.300 | 1 | 0.0028 | 0.0030 | 0.0040 | 0.0053 | 0.0074 | 0.0097 | 92% |
| Zn–Cl | 2.302 | 1 | 0.0028 | 0.0030 | 0.0040 | 0.0053 | 0.0074 | 0.0097 | 91% |
| Zn–Cl | 2.305 | 1 | 0.0028 | 0.0031 | 0.0041 | 0.0055 | 0.0078 | 0.0101 | 91% |
| Zn–Cl | 2.306 | 2 | 0.0028 | 0.0030 | 0.0040 | 0.0054 | 0.0076 | 0.0099 | 90% |
| Zn–Cl | 2.306 | 1 | 0.0028 | 0.0030 | 0.0040 | 0.0053 | 0.0075 | 0.0098 | 92% |
| Zn–Cl | 2.313 | 1 | 0.0029 | 0.0031 | 0.0042 | 0.0056 | 0.0079 | 0.0103 | 88% |
| Zn–Cl | 2.314 | 2 | 0.0029 | 0.0031 | 0.0042 | 0.0056 | 0.0080 | 0.0104 | 91% |
| Zn–Cl | 2.315 | 1 | 0.0029 | 0.0031 | 0.0042 | 0.0056 | 0.0080 | 0.0104 | 89% |
| Zn–Cl | 2.317 | 1 | 0.0031 | 0.0035 | 0.0049 | 0.0067 | 0.0095 | 0.0125 | 90% |
| Dy–Cl | 2.651 | 1 | 0.0026 | 0.0030 | 0.0043 | 0.0059 | 0.0084 | 0.0110 | 84% |
| Dy–Cl | 2.652 | 1 | 0.0026 | 0.0030 | 0.0042 | 0.0058 | 0.0083 | 0.0109 | 84% |
| Dy–Cl | 2.653 | 1 | 0.0026 | 0.0030 | 0.0042 | 0.0057 | 0.0082 | 0.0108 | 81% |
| Dy–Cl | 2.654 | 1 | 0.0026 | 0.0030 | 0.0043 | 0.0058 | 0.0084 | 0.0110 | 83% |
| Dy–Cl | 2.657 | 1 | 0.0027 | 0.0030 | 0.0043 | 0.0059 | 0.0084 | 0.0111 | 84% |
| Dy–Cl | 2.661 | 1 | 0.0027 | 0.0031 | 0.0044 | 0.0061 | 0.0088 | 0.0115 | 84% |
| Dy–Cl | 2.662 | 1 | 0.0027 | 0.0030 | 0.0044 | 0.0060 | 0.0086 | 0.0113 | 83% |
| Dy–Cl | 2.663 | 1 | 0.0027 | 0.0030 | 0.0044 | 0.0060 | 0.0086 | 0.0113 | 82% |
| Dy–Cl | 2.768 | 1 | 0.0032 | 0.0042 | 0.0066 | 0.0093 | 0.0136 | 0.0179 | 71% |
| Dy–Cl | 2.768 | 1 | 0.0032 | 0.0042 | 0.0067 | 0.0095 | 0.0139 | 0.0183 | 68% |
| Dy–Cl | 2.777 | 1 | 0.0032 | 0.0042 | 0.0065 | 0.0093 | 0.0135 | 0.0178 | 67% |
| Dy–Cl | 2.789 | 1 | 0.0033 | 0.0042 | 0.0067 | 0.0094 | 0.0138 | 0.0182 | 68% |
| Dy–Cl | 2.793 | 1 | 0.0032 | 0.0042 | 0.0066 | 0.0094 | 0.0137 | 0.0181 | 69% |
| Dy–Cl | 2.795 | 1 | 0.0032 | 0.0042 | 0.0066 | 0.0093 | 0.0136 | 0.0179 | 70% |
| Dy–Cl | 2.797 | 1 | 0.0033 | 0.0042 | 0.0066 | 0.0093 | 0.0136 | 0.0180 | 70% |
| Dy–Cl | 2.799 | 1 | 0.0033 | 0.0043 | 0.0068 | 0.0097 | 0.0142 | 0.0188 | 66% |
| Dy–Cl | 2.800 | 1 | 0.0036 | 0.0051 | 0.0083 | 0.0119 | 0.0174 | 0.0231 | 64% |
| Dy–Cl | 2.802 | 1 | 0.0033 | 0.0043 | 0.0068 | 0.0097 | 0.0142 | 0.0187 | 66% |
| Dy–Cl | 2.805 | 1 | 0.0033 | 0.0044 | 0.0070 | 0.0099 | 0.0145 | 0.0191 | 70% |
| Dy–Cl | 2.805 | 1 | 0.0033 | 0.0044 | 0.0070 | 0.0100 | 0.0146 | 0.0193 | 65% |
| Dy–Cl | 2.807 | 1 | 0.0032 | 0.0043 | 0.0068 | 0.0096 | 0.0140 | 0.0185 | 63% |
| Dy–Cl | 2.809 | 1 | 0.0034 | 0.0047 | 0.0077 | 0.0110 | 0.0161 | 0.0213 | 64% |
| Dy–Cl | 2.810 | 1 | 0.0036 | 0.0052 | 0.0085 | 0.0123 | 0.0180 | 0.0238 | 62% |
| Dy–Cl | 2.811 | 1 | 0.0034 | 0.0045 | 0.0073 | 0.0104 | 0.0152 | 0.0200 | 68% |
| Dy–Cl | 2.813 | 1 | 0.0034 | 0.0045 | 0.0073 | 0.0103 | 0.0151 | 0.0200 | 68% |
| Dy–Cl | 2.814 | 1 | 0.0034 | 0.0044 | 0.0071 | 0.0101 | 0.0148 | 0.0195 | 67% |
| Dy–Cl | 2.814 | 1 | 0.0035 | 0.0049 | 0.0079 | 0.0113 | 0.0166 | 0.0219 | 64% |
| Dy–Cl | 2.817 | 1 | 0.0035 | 0.0048 | 0.0077 | 0.0110 | 0.0161 | 0.0213 | 66% |
| Dy–Cl | 2.818 | 1 | 0.0036 | 0.0049 | 0.0080 | 0.0114 | 0.0168 | 0.0222 | 61% |
| Dy–Cl | 2.826 | 1 | 0.0034 | 0.0046 | 0.0074 | 0.0106 | 0.0155 | 0.0205 | 63% |
| Dy–Cl | 2.827 | 1 | 0.0033 | 0.0046 | 0.0074 | 0.0106 | 0.0155 | 0.0205 | 63% |
| Dy–Cl | 2.834 | 1 | 0.0034 | 0.0046 | 0.0075 | 0.0107 | 0.0157 | 0.0208 | 60% |
| Bi–Cl | 2.530 | 1 | 0.0022 | 0.0026 | 0.0036 | 0.0050 | 0.0071 | 0.0093 | 88% |
| Bi–Cl | 2.531 | 1 | 0.0022 | 0.0026 | 0.0036 | 0.0048 | 0.0069 | 0.0090 | 90% |
| Bi–Cl | 2.534 | 1 | 0.0022 | 0.0026 | 0.0037 | 0.0050 | 0.0072 | 0.0094 | 88% |
| Bi–Cl | 2.543 | 1 | 0.0023 | 0.0027 | 0.0038 | 0.0053 | 0.0075 | 0.0099 | 90% |
| Bi–Cl | 2.543 | 1 | 0.0023 | 0.0026 | 0.0037 | 0.0050 | 0.0071 | 0.0093 | 87% |
| Bi–Cl | 2.546 | 1 | 0.0023 | 0.0027 | 0.0038 | 0.0052 | 0.0074 | 0.0097 | 90% |
| Bi–Cl | 2.560 | 1 | 0.0024 | 0.0030 | 0.0043 | 0.0060 | 0.0086 | 0.0113 | 86% |
| Bi–Cl | 2.570 | 1 | 0.0025 | 0.0030 | 0.0044 | 0.0060 | 0.0087 | 0.0114 | 87% |
| Bi–Cl | 2.578 | 1 | 0.0026 | 0.0033 | 0.0050 | 0.0070 | 0.0102 | 0.0134 | 85% |
| Bi–Cl | 2.582 | 1 | 0.0026 | 0.0032 | 0.0048 | 0.0066 | 0.0096 | 0.0126 | 87% |
| Bi–Cl | 2.590 | 1 | 0.0026 | 0.0033 | 0.0049 | 0.0068 | 0.0099 | 0.0130 | 86% |
| Bi–Cl | 2.593 | 1 | 0.0026 | 0.0033 | 0.0050 | 0.0070 | 0.0102 | 0.0134 | 85% |
| Bi–Cl | 2.597 | 1 | 0.0027 | 0.0035 | 0.0053 | 0.0074 | 0.0108 | 0.0142 | 84% |
| Bi–Cl | 2.603 | 1 | 0.0026 | 0.0033 | 0.0051 | 0.0071 | 0.0103 | 0.0135 | 83% |
| Bi–Cl | 2.619 | 1 | 0.0028 | 0.0037 | 0.0058 | 0.0082 | 0.0119 | 0.0157 | 81% |
| Bi–Cl | 2.653 | 1 | 0.0033 | 0.0061 | 0.0105 | 0.0152 | 0.0225 | 0.0298 | 69% |
| Bi–Cl | 2.659 | 1 | 0.0033 | 0.0060 | 0.0103 | 0.0150 | 0.0221 | 0.0293 | 72% |
| Bi–Cl | 2.662 | 1 | 0.0035 | 0.0069 | 0.0122 | 0.0178 | 0.0264 | 0.0350 | 67% |
| Bi–Cl | 2.670 | 1 | 0.0036 | 0.0071 | 0.0125 | 0.0182 | 0.0269 | 0.0357 | 70% |
| Bi–Cl | 2.685 | 1 | 0.0031 | 0.0045 | 0.0072 | 0.0103 | 0.0151 | 0.0200 | 85% |
| Bi–Cl | 2.692 | 1 | 0.0032 | 0.0053 | 0.0090 | 0.0130 | 0.0191 | 0.0253 | 70% |
| Bi–Cl | 2.698 | 1 | 0.0030 | 0.0042 | 0.0067 | 0.0095 | 0.0138 | 0.0183 | 71% |
| Bi–Cl | 2.700 | 1 | 0.0030 | 0.0043 | 0.0068 | 0.0097 | 0.0142 | 0.0188 | 72% |
| Bi–Cl | 2.701 | 1 | 0.0033 | 0.0054 | 0.0091 | 0.0131 | 0.0193 | 0.0256 | 66% |
| Bi–Cl | 2.833 | 1 | 0.0038 | 0.0058 | 0.0098 | 0.0142 | 0.0210 | 0.0278 | 69% |
| Bi–Cl | 2.864 | 1 | 0.0039 | 0.0059 | 0.0100 | 0.0145 | 0.0213 | 0.0283 | 71% |
| Bi–Cl | 2.870 | 1 | 0.0041 | 0.0064 | 0.0110 | 0.0160 | 0.0236 | 0.0313 | 65% |
| Bi–Cl | 2.878 | 1 | 0.0052 | 0.0122 | 0.0226 | 0.0333 | 0.0496 | 0.0659 | 24% |
| Bi–Cl | 2.879 | 1 | 0.0041 | 0.0062 | 0.0105 | 0.0153 | 0.0225 | 0.0299 | 67% |
| Bi–Cl | 2.882 | 1 | 0.0038 | 0.0056 | 0.0095 | 0.0137 | 0.0201 | 0.0267 | 64% |
| Bi–Cl | 2.886 | 1 | 0.0039 | 0.0065 | 0.0112 | 0.0163 | 0.0241 | 0.0320 | 46% |
| Bi–Cl | 2.889 | 1 | 0.0040 | 0.0068 | 0.0118 | 0.0172 | 0.0254 | 0.0337 | 49% |
| Bi–Cl | 2.892 | 1 | 0.0056 | 0.0136 | 0.0254 | 0.0375 | 0.0559 | 0.0744 | 26% |
| Bi–Cl | 2.893 | 1 | 0.0041 | 0.0065 | 0.0111 | 0.0162 | 0.0239 | 0.0317 | 69% |
| Bi–Cl | 2.899 | 1 | 0.0040 | 0.0061 | 0.0104 | 0.0150 | 0.0221 | 0.0294 | 68% |
| Bi–Cl | 2.905 | 1 | 0.0041 | 0.0067 | 0.0116 | 0.0169 | 0.0250 | 0.0331 | 64% |
| Bi–Cl | 2.912 | 1 | 0.0065 | 0.0182 | 0.0346 | 0.0513 | 0.0766 | 0.1020 | 18% |
| Bi–Cl | 2.913 | 1 | 0.0065 | 0.0184 | 0.0350 | 0.0520 | 0.0776 | 0.1034 | 25% |
| Bi–Cl | 2.919 | 1 | 0.0042 | 0.0061 | 0.0105 | 0.0151 | 0.0223 | 0.0296 | 75% |
| Bi–Cl | 2.921 | 1 | 0.0042 | 0.0068 | 0.0119 | 0.0173 | 0.0256 | 0.0339 | 63% |
| Bi–Cl | 2.923 | 1 | 0.0040 | 0.0058 | 0.0098 | 0.0142 | 0.0209 | 0.0277 | 73% |
| Bi–Cl | 2.929 | 1 | 0.0042 | 0.0069 | 0.0120 | 0.0174 | 0.0257 | 0.0341 | 67% |
| Bi–Cl | 2.939 | 1 | 0.0053 | 0.0131 | 0.0244 | 0.0361 | 0.0538 | 0.0715 | 33% |
| Bi–Cl | 2.946 | 1 | 0.0055 | 0.0141 | 0.0264 | 0.0391 | 0.0582 | 0.0775 | 25% |
| Bi–Cl | 2.963 | 1 | 0.0048 | 0.0088 | 0.0158 | 0.0231 | 0.0343 | 0.0456 | 63% |
| Bi–Cl | 3.030 | 1 | 0.0047 | 0.0080 | 0.0142 | 0.0207 | 0.0307 | 0.0407 | 59% |
| Bi–Cl | 3.048 | 1 | 0.0047 | 0.0084 | 0.0150 | 0.0220 | 0.0326 | 0.0433 | 56% |
| Bi–Cl | 3.056 | 1 | 0.0043 | 0.0070 | 0.0122 | 0.0178 | 0.0263 | 0.0349 | 48% |
| Bi–Cl | 3.056 | 1 | 0.0043 | 0.0072 | 0.0126 | 0.0183 | 0.0271 | 0.0359 | 51% |
| Bi–Cl | 3.088 | 1 | 0.0048 | 0.0087 | 0.0156 | 0.0228 | 0.0339 | 0.0450 | 50% |
| Bi–Cl | 3.093 | 1 | 0.0049 | 0.0096 | 0.0173 | 0.0254 | 0.0378 | 0.0502 | 40% |
| Bi–Cl | 3.097 | 1 | 0.0049 | 0.0092 | 0.0165 | 0.0242 | 0.0360 | 0.0478 | 46% |
| Bi–Cl | 3.098 | 1 | 0.0050 | 0.0092 | 0.0165 | 0.0242 | 0.0360 | 0.0478 | 50% |
| Bi–Cl | 3.112 | 1 | 0.0052 | 0.0107 | 0.0195 | 0.0287 | 0.0427 | 0.0567 | 37% |
| Bi–Cl | 3.118 | 1 | 0.0053 | 0.0111 | 0.0203 | 0.0299 | 0.0445 | 0.0591 | 39% |
| Bi–Cl | 3.128 | 1 | 0.0054 | 0.0115 | 0.0211 | 0.0311 | 0.0463 | 0.0616 | 41% |

Where a shell is narrow, a measurement sees its thermal σ² and the static variance of its lengths added together. By kind, and split at any gap of over 0.2 Å, these are:

| Pair | Contacts in the primitive cell | Mean length (Å) | Static variance (Å²) | Thermal σ² at 20 K (Å²) | At 300 K | Range of lengths (Å) | Range of σ² at 300 K |
| --- | --- | --- | --- | --- | --- | --- | --- |
| Zn–Cl | 16 | 2.302 | 0.0002 | 0.0028 | 0.0054 | 2.255 to 2.317 | 0.0045 to 0.0067 |
| Dy–Cl | 32 | 2.767 | 0.0043 | 0.0032 | 0.0092 | 2.651 to 2.834 | 0.0057 to 0.0123 |
| Bi–Cl | 56 | 2.812 | 0.0371 | 0.0038 | 0.0173 | 2.530 to 3.128 | 0.0048 to 0.0520 |

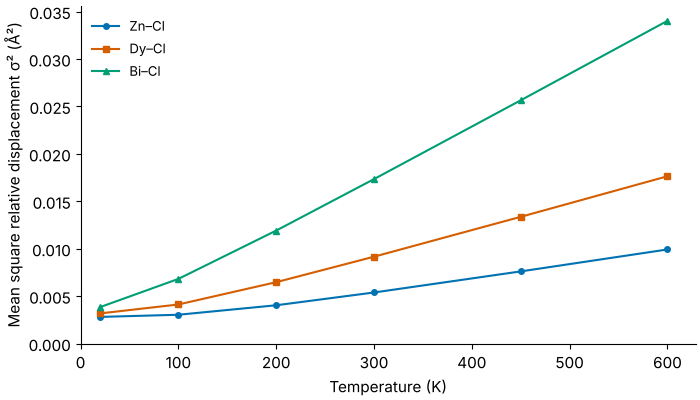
The mean σ² of each kind of near contact in ordering F1-39. A stiff bond has a small value that rises slowly.

#### Pair distribution

Every pair within 13.5 Å adds a Gaussian of variance σ² at its distance. With ρᵢⱼ(r) the pairs of two elements per Å and per atom, each counted from both of its atoms, ρ the atoms per Å³ and w an element's weight, G(r) = Σ wᵢ·wⱼ·ρᵢⱼ(r)/(⟨w⟩²·r) − 4πr·ρ. Here ρ = 1/26.101. For X-rays w is taken as the atomic number, and for neutrons it is the natural element's scattering length in pymatgen's table. At 300 K, in 1/Å²:

| r (Å) | X-rays | neutrons |
| --- | --- | --- |
| 1.20 | −0.58 | −0.58 |
| 1.30 | −0.63 | −0.63 |
| 1.40 | −0.67 | −0.67 |
| 1.50 | −0.72 | −0.72 |
| 1.60 | −0.77 | −0.77 |
| 1.70 | −0.82 | −0.82 |
| 1.80 | −0.87 | −0.87 |
| 1.90 | −0.91 | −0.91 |
| 2.00 | −0.96 | −0.96 |
| 2.10 | −0.99 | −0.99 |
| 2.20 | −0.76 | −0.76 |
| 2.30 | −0.39 | −0.38 |
| 2.40 | −0.62 | −0.73 |
| 2.50 | 0.29 | −0.28 |
| 2.60 | 1.39 | 0.81 |
| 2.70 | 1.54 | 1.45 |
| 2.80 | 1.49 | 1.48 |
| 2.90 | 0.90 | 0.66 |
| 3.00 | 0.09 | −0.18 |
| 3.10 | −0.40 | −0.36 |
| 3.20 | −0.54 | 0.12 |
| 3.30 | −0.49 | 0.85 |
| 3.40 | −0.50 | 1.16 |
| 3.50 | −0.61 | 1.04 |
| 3.60 | −0.64 | 0.89 |
| 3.70 | −0.16 | 0.92 |
| 3.80 | 1.25 | 1.08 |
| 3.90 | 1.74 | 0.78 |
| 4.00 | 0.11 | −0.21 |
| 4.10 | −1.12 | −0.96 |
| 4.20 | −1.29 | −1.27 |
| 4.30 | −0.94 | −1.30 |
| 4.40 | −0.25 | −1.09 |
| 4.50 | 0.54 | −0.66 |
| 4.60 | 1.00 | −0.26 |
| 4.70 | 0.96 | −0.13 |
| 4.80 | 0.56 | −0.22 |
| 4.90 | −0.05 | −0.48 |
| 5.00 | −0.49 | −0.58 |
| 5.10 | −0.62 | −0.29 |
| 5.20 | −0.65 | 0.10 |
| 5.30 | −0.74 | 0.21 |
| 5.40 | −0.86 | −0.03 |
| 5.50 | −0.95 | −0.42 |
| 5.60 | −0.86 | −0.62 |
| 5.70 | −0.52 | −0.50 |
| 5.80 | −0.01 | −0.16 |
| 5.90 | 0.47 | 0.31 |
| 6.00 | 0.86 | 0.89 |
| 6.10 | 1.10 | 1.31 |
| 6.20 | 1.11 | 1.38 |
| 6.30 | 0.95 | 1.27 |
| 6.40 | 0.68 | 1.16 |
| 6.50 | 0.27 | 0.87 |
| 6.60 | −0.21 | 0.36 |
| 6.70 | −0.53 | −0.15 |
| 6.80 | −0.54 | −0.43 |
| 6.90 | −0.37 | −0.48 |
| 7.00 | −0.22 | −0.45 |
| 7.10 | −0.21 | −0.49 |
| 7.20 | −0.37 | −0.70 |
| 7.30 | −0.58 | −0.96 |
| 7.40 | −0.60 | −1.00 |
| 7.50 | −0.37 | −0.81 |
| 7.60 | 0.20 | −0.50 |
| 7.70 | 0.95 | −0.22 |
| 7.80 | 1.26 | −0.13 |
| 7.90 | 1.01 | −0.19 |
| 8.00 | 0.77 | −0.11 |

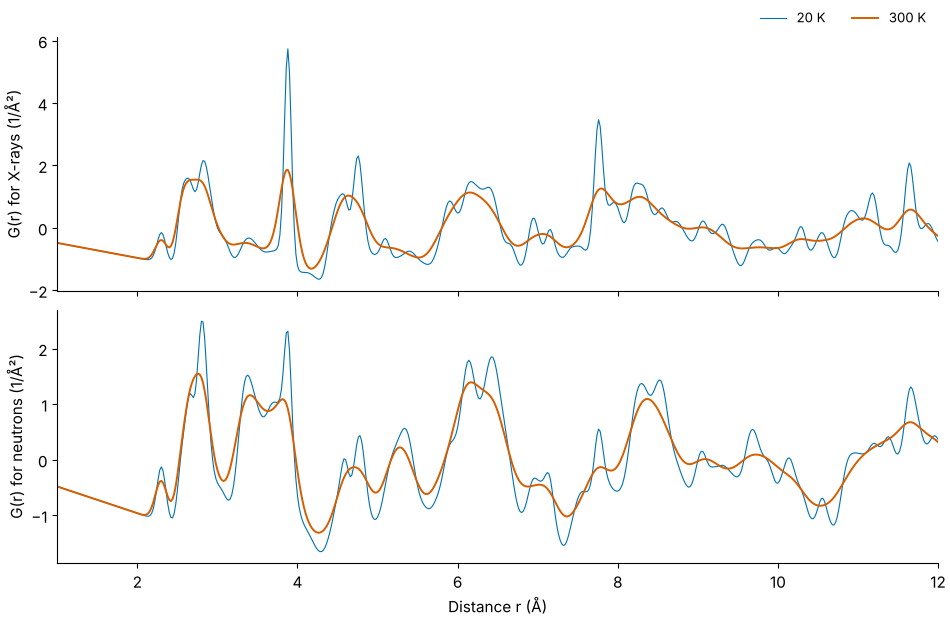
The reduced pair distribution function of ordering F1-39 at 20 and 300 K, weighted for X-rays and for neutrons. The peaks' widths come from harmonic vibration alone, with no instrument's blur.

#### Kinetic energies and isotopes

An atom's kinetic energy K is half of its share of every mode's energy, and its mean force constant is its mass times its mean square angular frequency. K exceeds the classical 3kT/2 by an amount that, when hot, goes as the force constant over the mass, so among one element's sites the stiffest draws the heavy isotopes most. Modes too soft to count elsewhere are given their classical energy here. For a nominal isotope one unit heavier than the element's mean mass m, whether or not it has one, ln β = (K/kT − 3/2)/(m + 1), to first order in the mass. For the first site below at 300 K that is (41.512/25.852 − 1.5)/(35.45 + 1) = 2.90×10⁻³. Between two phases at equilibrium the difference of their 1000 ln β is the vibrational part of the fractionation, per thousand. In the heaviest elements the nucleus's size matters more.

| Element | Atoms | Nearest neighbour (Å) | K at 20 K (meV) | K at 300 K | K at 600 K | Force constant (N/m) | 1000 ln β at 300 K | At 600 K |
| --- | --- | --- | --- | --- | --- | --- | --- | --- |
| Cl | 1 | 2.777 | 17.161 | 41.512 | 78.942 | 78 | 2.90 | 0.74 |
| Cl | 1 | 2.560 | 15.489 | 41.161 | 78.765 | 68 | 2.53 | 0.64 |
| Cl | 1 | 2.578 | 15.159 | 41.072 | 78.719 | 66 | 2.43 | 0.62 |
| Cl | 1 | 2.654 | 17.432 | 41.620 | 78.997 | 81 | 3.02 | 0.76 |
| Cl | 1 | 2.793 | 17.770 | 41.711 | 79.045 | 84 | 3.11 | 0.79 |
| Cl | 1 | 2.768 | 16.973 | 41.446 | 78.908 | 76 | 2.83 | 0.72 |
| Cl | 1 | 2.653 | 17.426 | 41.618 | 78.996 | 81 | 3.01 | 0.76 |
| Cl | 1 | 2.546 | 15.116 | 41.141 | 78.756 | 68 | 2.51 | 0.64 |
| Cl | 1 | 2.582 | 15.210 | 41.098 | 78.733 | 66 | 2.46 | 0.62 |
| Cl | 1 | 2.805 | 17.798 | 41.705 | 79.041 | 84 | 3.11 | 0.79 |
| Cl | 1 | 2.593 | 15.499 | 41.169 | 78.769 | 68 | 2.54 | 0.64 |
| Cl | 1 | 2.795 | 17.772 | 41.690 | 79.033 | 83 | 3.09 | 0.78 |
| Cl | 1 | 2.317 | 15.326 | 41.169 | 78.769 | 69 | 2.54 | 0.64 |
| Cl | 1 | 2.306 | 16.223 | 41.588 | 78.987 | 81 | 2.98 | 0.76 |
| Cl | 1 | 2.543 | 16.529 | 41.455 | 78.916 | 77 | 2.84 | 0.72 |
| Cl | 1 | 2.789 | 17.200 | 41.496 | 78.933 | 78 | 2.88 | 0.73 |
| Cl | 1 | 2.698 | 17.214 | 41.528 | 78.950 | 79 | 2.92 | 0.74 |
| Cl | 1 | 2.652 | 17.493 | 41.645 | 79.010 | 82 | 3.04 | 0.77 |
| Cl | 1 | 2.300 | 16.096 | 41.591 | 78.989 | 81 | 2.99 | 0.76 |
| Cl | 1 | 2.543 | 15.581 | 41.274 | 78.825 | 72 | 2.65 | 0.67 |
| Cl | 1 | 2.700 | 17.074 | 41.484 | 78.927 | 77 | 2.87 | 0.73 |
| Cl | 1 | 2.299 | 16.489 | 41.633 | 79.010 | 82 | 3.03 | 0.77 |
| Cl | 1 | 2.659 | 16.448 | 41.307 | 78.837 | 72 | 2.68 | 0.68 |
| Cl | 1 | 2.293 | 16.340 | 41.694 | 79.043 | 84 | 3.09 | 0.79 |
| Cl | 1 | 2.313 | 15.910 | 41.541 | 78.963 | 80 | 2.93 | 0.75 |
| Cl | 1 | 2.651 | 17.393 | 41.612 | 78.993 | 81 | 3.01 | 0.76 |
| Cl | 1 | 2.701 | 16.738 | 41.384 | 78.876 | 75 | 2.77 | 0.70 |
| Cl | 1 | 2.811 | 17.383 | 41.596 | 78.985 | 81 | 2.99 | 0.76 |
| Cl | 1 | 2.530 | 16.657 | 41.516 | 78.948 | 79 | 2.91 | 0.74 |
| Cl | 1 | 2.255 | 14.509 | 41.109 | 78.744 | 67 | 2.47 | 0.63 |
| Cl | 1 | 2.314 | 15.736 | 41.443 | 78.912 | 77 | 2.83 | 0.72 |
| Cl | 1 | 2.768 | 17.045 | 41.481 | 78.926 | 77 | 2.87 | 0.73 |
| Cl | 1 | 2.288 | 16.149 | 41.652 | 79.021 | 83 | 3.05 | 0.78 |
| Cl | 1 | 2.692 | 16.643 | 41.376 | 78.872 | 74 | 2.76 | 0.70 |
| Cl | 1 | 2.603 | 16.007 | 41.251 | 78.810 | 71 | 2.62 | 0.67 |
| Cl | 1 | 2.619 | 15.600 | 41.148 | 78.757 | 68 | 2.52 | 0.64 |
| Cl | 1 | 2.531 | 16.344 | 41.411 | 78.893 | 76 | 2.79 | 0.71 |
| Cl | 1 | 2.653 | 16.245 | 41.271 | 78.819 | 71 | 2.65 | 0.67 |
| Cl | 1 | 2.670 | 16.170 | 41.228 | 78.796 | 70 | 2.60 | 0.66 |
| Cl | 1 | 2.534 | 16.312 | 41.400 | 78.888 | 75 | 2.78 | 0.71 |
| Cl | 1 | 2.597 | 15.455 | 41.135 | 78.751 | 67 | 2.50 | 0.63 |
| Cl | 1 | 2.590 | 14.570 | 40.959 | 78.662 | 62 | 2.32 | 0.59 |
| Cl | 1 | 2.662 | 16.150 | 41.234 | 78.800 | 70 | 2.61 | 0.66 |
| Cl | 1 | 2.570 | 15.077 | 41.055 | 78.711 | 65 | 2.42 | 0.61 |
| Zn | 1 | 2.293 | 13.720 | 40.993 | 78.683 | 118 | 1.29 | 0.33 |
| Zn | 1 | 2.299 | 13.563 | 40.925 | 78.648 | 114 | 1.25 | 0.32 |
| Zn | 1 | 2.255 | 13.894 | 41.051 | 78.714 | 121 | 1.32 | 0.34 |
| Zn | 1 | 2.288 | 13.679 | 40.989 | 78.681 | 117 | 1.29 | 0.33 |
| Dy | 1 | 2.651 | 10.011 | 39.898 | 78.121 | 146 | 0.26 | 0.07 |
| Dy | 1 | 2.653 | 10.146 | 39.917 | 78.131 | 149 | 0.27 | 0.07 |
| Dy | 1 | 2.652 | 10.017 | 39.899 | 78.122 | 146 | 0.27 | 0.07 |
| Dy | 1 | 2.654 | 10.044 | 39.898 | 78.121 | 146 | 0.26 | 0.07 |
| Bi | 1 | 2.543 | 7.501 | 39.548 | 77.946 | 130 | 0.14 | 0.04 |
| Bi | 1 | 2.578 | 7.680 | 39.553 | 77.948 | 130 | 0.14 | 0.04 |
| Bi | 1 | 2.543 | 7.636 | 39.505 | 77.924 | 122 | 0.13 | 0.03 |
| Bi | 1 | 2.530 | 7.537 | 39.510 | 77.926 | 123 | 0.13 | 0.03 |
| Bi | 1 | 2.560 | 7.666 | 39.543 | 77.943 | 129 | 0.14 | 0.04 |
| Bi | 1 | 2.570 | 7.757 | 39.559 | 77.951 | 132 | 0.14 | 0.04 |
| Bi | 1 | 2.531 | 7.370 | 39.495 | 77.919 | 121 | 0.13 | 0.03 |
| Bi | 1 | 2.534 | 7.509 | 39.507 | 77.925 | 123 | 0.13 | 0.03 |

### Ordering F1-1

The phonons are the learned potential's, from a supercell of 300 atoms and a mesh of 20×4×4 wave vectors. Distances are those of its static structure, with no thermal expansion.

#### Near contacts

Each row is a set of contacts that symmetry makes equal, in the first shell of its two elements. Two elements are listed if their shortest distance is within 1.25 times the larger of their nearest-neighbour distances. A shell ends at the widest gap in their distances that begins within 1.35 times the shortest. σ² is in Å². The last column is the share of the two atoms' separate motion at 300 K that their moving together removes.

| Pair | Length (Å) | In the primitive cell | σ² at 20 K | σ² at 100 K | σ² at 200 K | σ² at 300 K | σ² at 450 K | σ² at 600 K | Correlation |
| --- | --- | --- | --- | --- | --- | --- | --- | --- | --- |
| Zn–Cl | 2.248 | 1 | 0.0025 | 0.0026 | 0.0033 | 0.0043 | 0.0060 | 0.0078 | 92% |
| Zn–Cl | 2.284 | 1 | 0.0027 | 0.0028 | 0.0036 | 0.0048 | 0.0067 | 0.0088 | 91% |
| Zn–Cl | 2.294 | 1 | 0.0027 | 0.0029 | 0.0038 | 0.0050 | 0.0071 | 0.0092 | 90% |
| Zn–Cl | 2.300 | 1 | 0.0028 | 0.0030 | 0.0039 | 0.0052 | 0.0073 | 0.0095 | 91% |
| Zn–Cl | 2.302 | 1 | 0.0028 | 0.0031 | 0.0042 | 0.0056 | 0.0079 | 0.0103 | 90% |
| Zn–Cl | 2.304 | 1 | 0.0028 | 0.0030 | 0.0039 | 0.0053 | 0.0074 | 0.0097 | 91% |
| Zn–Cl | 2.305 | 1 | 0.0028 | 0.0031 | 0.0041 | 0.0054 | 0.0077 | 0.0100 | 90% |
| Zn–Cl | 2.307 | 1 | 0.0030 | 0.0034 | 0.0047 | 0.0064 | 0.0091 | 0.0119 | 89% |
| Zn–Cl | 2.307 | 2 | 0.0028 | 0.0031 | 0.0041 | 0.0054 | 0.0076 | 0.0100 | 89% |
| Zn–Cl | 2.308 | 1 | 0.0029 | 0.0031 | 0.0042 | 0.0056 | 0.0080 | 0.0104 | 90% |
| Zn–Cl | 2.312 | 1 | 0.0029 | 0.0031 | 0.0042 | 0.0056 | 0.0079 | 0.0103 | 88% |
| Zn–Cl | 2.312 | 1 | 0.0029 | 0.0031 | 0.0042 | 0.0056 | 0.0080 | 0.0104 | 90% |
| Zn–Cl | 2.313 | 1 | 0.0029 | 0.0031 | 0.0042 | 0.0056 | 0.0079 | 0.0103 | 90% |
| Zn–Cl | 2.314 | 1 | 0.0029 | 0.0031 | 0.0042 | 0.0056 | 0.0079 | 0.0103 | 90% |
| Zn–Cl | 2.317 | 1 | 0.0029 | 0.0031 | 0.0042 | 0.0057 | 0.0080 | 0.0105 | 88% |
| Dy–Cl | 2.644 | 1 | 0.0026 | 0.0029 | 0.0041 | 0.0056 | 0.0080 | 0.0105 | 81% |
| Dy–Cl | 2.649 | 1 | 0.0026 | 0.0029 | 0.0041 | 0.0057 | 0.0081 | 0.0106 | 82% |
| Dy–Cl | 2.652 | 1 | 0.0026 | 0.0030 | 0.0042 | 0.0058 | 0.0083 | 0.0109 | 81% |
| Dy–Cl | 2.653 | 1 | 0.0026 | 0.0030 | 0.0043 | 0.0058 | 0.0084 | 0.0110 | 81% |
| Dy–Cl | 2.654 | 1 | 0.0026 | 0.0030 | 0.0042 | 0.0058 | 0.0083 | 0.0108 | 81% |
| Dy–Cl | 2.654 | 1 | 0.0026 | 0.0030 | 0.0042 | 0.0058 | 0.0083 | 0.0109 | 83% |
| Dy–Cl | 2.663 | 1 | 0.0027 | 0.0030 | 0.0043 | 0.0060 | 0.0086 | 0.0112 | 81% |
| Dy–Cl | 2.664 | 1 | 0.0027 | 0.0031 | 0.0045 | 0.0061 | 0.0088 | 0.0116 | 83% |
| Dy–Cl | 2.759 | 1 | 0.0031 | 0.0040 | 0.0062 | 0.0088 | 0.0128 | 0.0169 | 70% |
| Dy–Cl | 2.767 | 1 | 0.0032 | 0.0042 | 0.0066 | 0.0093 | 0.0136 | 0.0180 | 67% |
| Dy–Cl | 2.778 | 1 | 0.0032 | 0.0041 | 0.0065 | 0.0092 | 0.0134 | 0.0176 | 67% |
| Dy–Cl | 2.784 | 1 | 0.0033 | 0.0042 | 0.0067 | 0.0095 | 0.0138 | 0.0182 | 67% |
| Dy–Cl | 2.785 | 1 | 0.0032 | 0.0041 | 0.0064 | 0.0091 | 0.0133 | 0.0176 | 68% |
| Dy–Cl | 2.791 | 1 | 0.0032 | 0.0042 | 0.0066 | 0.0093 | 0.0136 | 0.0180 | 66% |
| Dy–Cl | 2.795 | 1 | 0.0033 | 0.0044 | 0.0069 | 0.0099 | 0.0144 | 0.0190 | 58% |
| Dy–Cl | 2.795 | 1 | 0.0033 | 0.0042 | 0.0066 | 0.0094 | 0.0137 | 0.0181 | 67% |
| Dy–Cl | 2.799 | 1 | 0.0033 | 0.0043 | 0.0068 | 0.0096 | 0.0140 | 0.0185 | 62% |
| Dy–Cl | 2.800 | 1 | 0.0033 | 0.0043 | 0.0068 | 0.0096 | 0.0140 | 0.0185 | 60% |
| Dy–Cl | 2.801 | 1 | 0.0033 | 0.0043 | 0.0069 | 0.0098 | 0.0143 | 0.0188 | 64% |
| Dy–Cl | 2.804 | 1 | 0.0033 | 0.0044 | 0.0069 | 0.0098 | 0.0144 | 0.0190 | 64% |
| Dy–Cl | 2.806 | 1 | 0.0036 | 0.0051 | 0.0084 | 0.0120 | 0.0176 | 0.0233 | 60% |
| Dy–Cl | 2.806 | 1 | 0.0035 | 0.0049 | 0.0081 | 0.0116 | 0.0170 | 0.0224 | 64% |
| Dy–Cl | 2.807 | 1 | 0.0032 | 0.0043 | 0.0068 | 0.0097 | 0.0142 | 0.0187 | 62% |
| Dy–Cl | 2.811 | 1 | 0.0033 | 0.0044 | 0.0070 | 0.0100 | 0.0146 | 0.0194 | 60% |
| Dy–Cl | 2.811 | 1 | 0.0034 | 0.0046 | 0.0073 | 0.0105 | 0.0153 | 0.0202 | 58% |
| Dy–Cl | 2.812 | 1 | 0.0034 | 0.0045 | 0.0072 | 0.0103 | 0.0150 | 0.0198 | 60% |
| Dy–Cl | 2.814 | 1 | 0.0034 | 0.0044 | 0.0071 | 0.0101 | 0.0147 | 0.0194 | 62% |
| Dy–Cl | 2.818 | 1 | 0.0036 | 0.0049 | 0.0079 | 0.0113 | 0.0166 | 0.0220 | 61% |
| Dy–Cl | 2.823 | 1 | 0.0033 | 0.0045 | 0.0073 | 0.0104 | 0.0152 | 0.0201 | 61% |
| Dy–Cl | 2.824 | 1 | 0.0033 | 0.0045 | 0.0072 | 0.0102 | 0.0150 | 0.0198 | 63% |
| Dy–Cl | 2.827 | 1 | 0.0033 | 0.0046 | 0.0075 | 0.0107 | 0.0156 | 0.0206 | 60% |
| Dy–Cl | 2.833 | 1 | 0.0037 | 0.0052 | 0.0085 | 0.0122 | 0.0179 | 0.0237 | 62% |
| Bi–Cl | 2.527 | 1 | 0.0022 | 0.0026 | 0.0036 | 0.0049 | 0.0070 | 0.0091 | 88% |
| Bi–Cl | 2.530 | 1 | 0.0022 | 0.0025 | 0.0035 | 0.0047 | 0.0067 | 0.0088 | 90% |
| Bi–Cl | 2.533 | 1 | 0.0022 | 0.0026 | 0.0037 | 0.0050 | 0.0072 | 0.0094 | 89% |
| Bi–Cl | 2.539 | 1 | 0.0022 | 0.0026 | 0.0036 | 0.0049 | 0.0071 | 0.0092 | 89% |
| Bi–Cl | 2.543 | 1 | 0.0023 | 0.0027 | 0.0038 | 0.0052 | 0.0075 | 0.0098 | 89% |
| Bi–Cl | 2.547 | 1 | 0.0023 | 0.0027 | 0.0038 | 0.0052 | 0.0074 | 0.0097 | 89% |
| Bi–Cl | 2.567 | 1 | 0.0025 | 0.0030 | 0.0043 | 0.0060 | 0.0086 | 0.0113 | 86% |
| Bi–Cl | 2.568 | 1 | 0.0025 | 0.0031 | 0.0045 | 0.0063 | 0.0090 | 0.0119 | 84% |
| Bi–Cl | 2.576 | 1 | 0.0025 | 0.0031 | 0.0046 | 0.0064 | 0.0092 | 0.0121 | 85% |
| Bi–Cl | 2.579 | 1 | 0.0026 | 0.0034 | 0.0052 | 0.0072 | 0.0105 | 0.0139 | 83% |
| Bi–Cl | 2.599 | 1 | 0.0026 | 0.0034 | 0.0051 | 0.0072 | 0.0104 | 0.0137 | 83% |
| Bi–Cl | 2.600 | 1 | 0.0027 | 0.0035 | 0.0053 | 0.0075 | 0.0109 | 0.0144 | 83% |
| Bi–Cl | 2.602 | 1 | 0.0028 | 0.0038 | 0.0060 | 0.0085 | 0.0124 | 0.0164 | 80% |
| Bi–Cl | 2.608 | 1 | 0.0027 | 0.0036 | 0.0055 | 0.0078 | 0.0113 | 0.0149 | 81% |
| Bi–Cl | 2.625 | 1 | 0.0029 | 0.0041 | 0.0066 | 0.0093 | 0.0137 | 0.0180 | 78% |
| Bi–Cl | 2.651 | 1 | 0.0032 | 0.0058 | 0.0100 | 0.0145 | 0.0213 | 0.0283 | 69% |
| Bi–Cl | 2.656 | 1 | 0.0034 | 0.0062 | 0.0108 | 0.0157 | 0.0232 | 0.0308 | 68% |
| Bi–Cl | 2.661 | 1 | 0.0033 | 0.0061 | 0.0106 | 0.0153 | 0.0226 | 0.0300 | 64% |
| Bi–Cl | 2.664 | 1 | 0.0036 | 0.0073 | 0.0128 | 0.0187 | 0.0278 | 0.0368 | 66% |
| Bi–Cl | 2.682 | 1 | 0.0031 | 0.0045 | 0.0073 | 0.0104 | 0.0153 | 0.0202 | 82% |
| Bi–Cl | 2.682 | 1 | 0.0031 | 0.0047 | 0.0077 | 0.0111 | 0.0162 | 0.0215 | 71% |
| Bi–Cl | 2.695 | 1 | 0.0030 | 0.0041 | 0.0066 | 0.0094 | 0.0137 | 0.0181 | 73% |
| Bi–Cl | 2.696 | 1 | 0.0030 | 0.0042 | 0.0066 | 0.0094 | 0.0138 | 0.0182 | 72% |
| Bi–Cl | 2.697 | 1 | 0.0033 | 0.0054 | 0.0092 | 0.0133 | 0.0195 | 0.0259 | 67% |
| Bi–Cl | 2.824 | 1 | 0.0040 | 0.0064 | 0.0110 | 0.0160 | 0.0236 | 0.0314 | 66% |
| Bi–Cl | 2.862 | 1 | 0.0039 | 0.0058 | 0.0099 | 0.0142 | 0.0210 | 0.0278 | 69% |
| Bi–Cl | 2.864 | 1 | 0.0042 | 0.0070 | 0.0123 | 0.0178 | 0.0264 | 0.0350 | 58% |
| Bi–Cl | 2.868 | 1 | 0.0039 | 0.0060 | 0.0101 | 0.0147 | 0.0216 | 0.0287 | 65% |
| Bi–Cl | 2.876 | 1 | 0.0042 | 0.0067 | 0.0115 | 0.0167 | 0.0248 | 0.0328 | 63% |
| Bi–Cl | 2.886 | 1 | 0.0039 | 0.0066 | 0.0114 | 0.0166 | 0.0245 | 0.0325 | 46% |
| Bi–Cl | 2.892 | 1 | 0.0039 | 0.0067 | 0.0117 | 0.0170 | 0.0251 | 0.0333 | 47% |
| Bi–Cl | 2.897 | 1 | 0.0056 | 0.0137 | 0.0255 | 0.0378 | 0.0563 | 0.0749 | 21% |
| Bi–Cl | 2.905 | 1 | 0.0042 | 0.0065 | 0.0113 | 0.0164 | 0.0242 | 0.0321 | 62% |
| Bi–Cl | 2.909 | 1 | 0.0041 | 0.0062 | 0.0107 | 0.0154 | 0.0228 | 0.0302 | 64% |
| Bi–Cl | 2.910 | 1 | 0.0041 | 0.0067 | 0.0117 | 0.0170 | 0.0251 | 0.0333 | 58% |
| Bi–Cl | 2.911 | 1 | 0.0052 | 0.0118 | 0.0218 | 0.0321 | 0.0478 | 0.0635 | 27% |
| Bi–Cl | 2.922 | 1 | 0.0064 | 0.0179 | 0.0340 | 0.0505 | 0.0753 | 0.1003 | 18% |
| Bi–Cl | 2.922 | 1 | 0.0042 | 0.0062 | 0.0106 | 0.0153 | 0.0226 | 0.0300 | 70% |
| Bi–Cl | 2.923 | 1 | 0.0050 | 0.0119 | 0.0221 | 0.0327 | 0.0487 | 0.0647 | 25% |
| Bi–Cl | 2.924 | 1 | 0.0040 | 0.0058 | 0.0097 | 0.0140 | 0.0206 | 0.0274 | 71% |
| Bi–Cl | 2.924 | 1 | 0.0043 | 0.0071 | 0.0125 | 0.0181 | 0.0269 | 0.0356 | 59% |
| Bi–Cl | 2.930 | 1 | 0.0053 | 0.0131 | 0.0244 | 0.0361 | 0.0537 | 0.0715 | 27% |
| Bi–Cl | 2.935 | 1 | 0.0072 | 0.0213 | 0.0408 | 0.0607 | 0.0907 | 0.1208 | 10% |
| Bi–Cl | 2.936 | 1 | 0.0041 | 0.0066 | 0.0114 | 0.0165 | 0.0244 | 0.0324 | 63% |
| Bi–Cl | 2.959 | 1 | 0.0047 | 0.0087 | 0.0156 | 0.0228 | 0.0338 | 0.0449 | 57% |
| Bi–Cl | 3.042 | 1 | 0.0047 | 0.0083 | 0.0148 | 0.0216 | 0.0321 | 0.0426 | 52% |
| Bi–Cl | 3.066 | 1 | 0.0050 | 0.0090 | 0.0161 | 0.0236 | 0.0351 | 0.0466 | 51% |
| Bi–Cl | 3.072 | 1 | 0.0043 | 0.0070 | 0.0122 | 0.0178 | 0.0264 | 0.0350 | 50% |
| Bi–Cl | 3.081 | 1 | 0.0044 | 0.0071 | 0.0125 | 0.0182 | 0.0269 | 0.0357 | 50% |
| Bi–Cl | 3.090 | 1 | 0.0048 | 0.0087 | 0.0155 | 0.0227 | 0.0337 | 0.0448 | 47% |
| Bi–Cl | 3.096 | 1 | 0.0048 | 0.0091 | 0.0163 | 0.0240 | 0.0356 | 0.0473 | 42% |
| Bi–Cl | 3.097 | 1 | 0.0048 | 0.0086 | 0.0153 | 0.0224 | 0.0332 | 0.0441 | 44% |
| Bi–Cl | 3.102 | 1 | 0.0049 | 0.0099 | 0.0180 | 0.0265 | 0.0393 | 0.0523 | 39% |
| Bi–Cl | 3.113 | 1 | 0.0053 | 0.0109 | 0.0199 | 0.0293 | 0.0435 | 0.0579 | 40% |
| Bi–Cl | 3.155 | 1 | 0.0058 | 0.0129 | 0.0240 | 0.0355 | 0.0529 | 0.0703 | 33% |
| Bi–Cl | 3.155 | 1 | 0.0055 | 0.0111 | 0.0204 | 0.0301 | 0.0448 | 0.0596 | 38% |

Where a shell is narrow, a measurement sees its thermal σ² and the static variance of its lengths added together. By kind, and split at any gap of over 0.2 Å, these are:

| Pair | Contacts in the primitive cell | Mean length (Å) | Static variance (Å²) | Thermal σ² at 20 K (Å²) | At 300 K | Range of lengths (Å) | Range of σ² at 300 K |
| --- | --- | --- | --- | --- | --- | --- | --- |
| Zn–Cl | 16 | 2.302 | 0.0003 | 0.0028 | 0.0054 | 2.248 to 2.317 | 0.0043 to 0.0064 |
| Dy–Cl | 32 | 2.765 | 0.0044 | 0.0032 | 0.0090 | 2.644 to 2.833 | 0.0056 to 0.0122 |
| Bi–Cl | 56 | 2.816 | 0.0387 | 0.0039 | 0.0176 | 2.527 to 3.155 | 0.0047 to 0.0607 |

#### Pair distribution

Every pair within 13.5 Å adds a Gaussian of variance σ² at its distance. With ρᵢⱼ(r) the pairs of two elements per Å and per atom, each counted from both of its atoms, ρ the atoms per Å³ and w an element's weight, G(r) = Σ wᵢ·wⱼ·ρᵢⱼ(r)/(⟨w⟩²·r) − 4πr·ρ. Here ρ = 1/26.012. For X-rays w is taken as the atomic number, and for neutrons it is the natural element's scattering length in pymatgen's table. At 300 K, in 1/Å²:

| r (Å) | X-rays | neutrons |
| --- | --- | --- |
| 1.20 | −0.58 | −0.58 |
| 1.30 | −0.63 | −0.63 |
| 1.40 | −0.68 | −0.68 |
| 1.50 | −0.72 | −0.72 |
| 1.60 | −0.77 | −0.77 |
| 1.70 | −0.82 | −0.82 |
| 1.80 | −0.87 | −0.87 |
| 1.90 | −0.92 | −0.92 |
| 2.00 | −0.97 | −0.97 |
| 2.10 | −0.99 | −0.99 |
| 2.20 | −0.77 | −0.76 |
| 2.30 | −0.40 | −0.39 |
| 2.40 | −0.62 | −0.72 |
| 2.50 | 0.29 | −0.28 |
| 2.60 | 1.39 | 0.82 |
| 2.70 | 1.57 | 1.47 |
| 2.80 | 1.46 | 1.46 |
| 2.90 | 0.84 | 0.62 |
| 3.00 | 0.06 | −0.21 |
| 3.10 | −0.39 | −0.39 |
| 3.20 | −0.50 | 0.13 |
| 3.30 | −0.45 | 0.89 |
| 3.40 | −0.48 | 1.21 |
| 3.50 | −0.60 | 1.08 |
| 3.60 | −0.64 | 0.92 |
| 3.70 | −0.17 | 0.94 |
| 3.80 | 1.24 | 1.07 |
| 3.90 | 1.74 | 0.75 |
| 4.00 | 0.10 | −0.26 |
| 4.10 | −1.13 | −1.01 |
| 4.20 | −1.30 | −1.30 |
| 4.30 | −0.95 | −1.30 |
| 4.40 | −0.23 | −1.06 |
| 4.50 | 0.57 | −0.61 |
| 4.60 | 0.95 | −0.27 |
| 4.70 | 0.88 | −0.18 |
| 4.80 | 0.59 | −0.28 |
| 4.90 | 0.07 | −0.53 |
| 5.00 | −0.42 | −0.60 |
| 5.10 | −0.64 | −0.28 |
| 5.20 | −0.72 | 0.11 |
| 5.30 | −0.81 | 0.23 |
| 5.40 | −0.93 | −0.01 |
| 5.50 | −1.01 | −0.40 |
| 5.60 | −0.88 | −0.59 |
| 5.70 | −0.47 | −0.44 |
| 5.80 | 0.12 | −0.06 |
| 5.90 | 0.65 | 0.45 |
| 6.00 | 1.03 | 0.97 |
| 6.10 | 1.19 | 1.30 |
| 6.20 | 1.12 | 1.32 |
| 6.30 | 0.91 | 1.22 |
| 6.40 | 0.62 | 1.12 |
| 6.50 | 0.18 | 0.83 |
| 6.60 | −0.32 | 0.30 |
| 6.70 | −0.67 | −0.23 |
| 6.80 | −0.70 | −0.51 |
| 6.90 | −0.55 | −0.56 |
| 7.00 | −0.37 | −0.50 |
| 7.10 | −0.25 | −0.47 |
| 7.20 | −0.29 | −0.65 |
| 7.30 | −0.41 | −0.91 |
| 7.40 | −0.40 | −0.95 |
| 7.50 | −0.21 | −0.76 |
| 7.60 | 0.29 | −0.44 |
| 7.70 | 0.98 | −0.15 |
| 7.80 | 1.25 | −0.07 |
| 7.90 | 0.97 | −0.17 |
| 8.00 | 0.72 | −0.12 |

#### Kinetic energies and isotopes

An atom's kinetic energy K is half of its share of every mode's energy, and its mean force constant is its mass times its mean square angular frequency. K exceeds the classical 3kT/2 by an amount that, when hot, goes as the force constant over the mass, so among one element's sites the stiffest draws the heavy isotopes most. Modes too soft to count elsewhere are given their classical energy here. For a nominal isotope one unit heavier than the element's mean mass m, whether or not it has one, ln β = (K/kT − 3/2)/(m + 1), to first order in the mass. For the first site below at 300 K that is (41.718/25.852 − 1.5)/(35.45 + 1) = 3.12×10⁻³. Between two phases at equilibrium the difference of their 1000 ln β is the vibrational part of the fractionation, per thousand. In the heaviest elements the nucleus's size matters more.

| Element | Atoms | Nearest neighbour (Å) | K at 20 K (meV) | K at 300 K | K at 600 K | Force constant (N/m) | 1000 ln β at 300 K | At 600 K |
| --- | --- | --- | --- | --- | --- | --- | --- | --- |
| Cl | 1 | 2.791 | 17.789 | 41.718 | 79.048 | 84 | 3.12 | 0.79 |
| Cl | 1 | 2.568 | 15.444 | 41.136 | 78.752 | 68 | 2.50 | 0.63 |
| Cl | 1 | 2.579 | 15.415 | 41.130 | 78.749 | 67 | 2.50 | 0.63 |
| Cl | 1 | 2.530 | 16.339 | 41.412 | 78.894 | 76 | 2.80 | 0.71 |
| Cl | 1 | 2.778 | 17.157 | 41.510 | 78.941 | 78 | 2.90 | 0.73 |
| Cl | 1 | 2.696 | 16.937 | 41.436 | 78.903 | 76 | 2.82 | 0.71 |
| Cl | 1 | 2.654 | 17.473 | 41.631 | 79.003 | 82 | 3.03 | 0.77 |
| Cl | 1 | 2.547 | 15.250 | 41.160 | 78.766 | 68 | 2.53 | 0.64 |
| Cl | 1 | 2.576 | 15.386 | 41.148 | 78.758 | 68 | 2.52 | 0.64 |
| Cl | 1 | 2.695 | 17.194 | 41.508 | 78.939 | 78 | 2.90 | 0.73 |
| Cl | 1 | 2.599 | 15.627 | 41.182 | 78.775 | 69 | 2.55 | 0.65 |
| Cl | 1 | 2.651 | 16.371 | 41.298 | 78.833 | 72 | 2.67 | 0.68 |
| Cl | 1 | 2.307 | 15.443 | 41.224 | 78.798 | 70 | 2.60 | 0.66 |
| Cl | 1 | 2.307 | 16.312 | 41.603 | 78.994 | 81 | 3.00 | 0.76 |
| Cl | 1 | 2.644 | 17.765 | 41.741 | 79.060 | 85 | 3.14 | 0.80 |
| Cl | 1 | 2.697 | 17.050 | 41.470 | 78.920 | 77 | 2.86 | 0.72 |
| Cl | 1 | 2.801 | 17.864 | 41.743 | 79.061 | 85 | 3.15 | 0.80 |
| Cl | 1 | 2.533 | 16.320 | 41.412 | 78.894 | 76 | 2.80 | 0.71 |
| Cl | 1 | 2.300 | 16.104 | 41.594 | 78.991 | 81 | 2.99 | 0.76 |
| Cl | 1 | 2.543 | 15.655 | 41.288 | 78.832 | 72 | 2.66 | 0.68 |
| Cl | 1 | 2.767 | 17.150 | 41.510 | 78.941 | 78 | 2.90 | 0.74 |
| Cl | 1 | 2.302 | 16.409 | 41.595 | 78.990 | 81 | 2.99 | 0.76 |
| Cl | 1 | 2.682 | 17.083 | 41.482 | 78.926 | 77 | 2.87 | 0.73 |
| Cl | 1 | 2.294 | 16.310 | 41.664 | 79.027 | 83 | 3.06 | 0.78 |
| Cl | 1 | 2.312 | 15.872 | 41.532 | 78.958 | 79 | 2.92 | 0.74 |
| Cl | 1 | 2.539 | 16.135 | 41.343 | 78.859 | 74 | 2.72 | 0.69 |
| Cl | 1 | 2.661 | 16.062 | 41.206 | 78.786 | 69 | 2.58 | 0.65 |
| Cl | 1 | 2.664 | 15.749 | 41.137 | 78.750 | 67 | 2.50 | 0.63 |
| Cl | 1 | 2.527 | 16.754 | 41.544 | 78.962 | 79 | 2.94 | 0.75 |
| Cl | 1 | 2.248 | 14.309 | 41.082 | 78.730 | 66 | 2.44 | 0.62 |
| Cl | 1 | 2.312 | 15.814 | 41.460 | 78.921 | 77 | 2.85 | 0.72 |
| Cl | 1 | 2.656 | 15.993 | 41.203 | 78.784 | 69 | 2.57 | 0.65 |
| Cl | 1 | 2.284 | 16.130 | 41.634 | 79.012 | 82 | 3.03 | 0.77 |
| Cl | 1 | 2.784 | 16.872 | 41.430 | 78.900 | 76 | 2.81 | 0.71 |
| Cl | 1 | 2.608 | 15.881 | 41.224 | 78.796 | 70 | 2.60 | 0.66 |
| Cl | 1 | 2.625 | 15.486 | 41.121 | 78.743 | 67 | 2.49 | 0.63 |
| Cl | 1 | 2.653 | 17.454 | 41.627 | 79.001 | 82 | 3.02 | 0.77 |
| Cl | 1 | 2.785 | 17.851 | 41.739 | 79.059 | 85 | 3.14 | 0.80 |
| Cl | 1 | 2.759 | 17.317 | 41.542 | 78.957 | 79 | 2.93 | 0.74 |
| Cl | 1 | 2.649 | 17.542 | 41.662 | 79.019 | 83 | 3.06 | 0.78 |
| Cl | 1 | 2.602 | 15.376 | 41.116 | 78.741 | 67 | 2.48 | 0.63 |
| Cl | 1 | 2.600 | 14.378 | 40.917 | 78.640 | 61 | 2.27 | 0.58 |
| Cl | 1 | 2.795 | 17.637 | 41.654 | 79.015 | 82 | 3.05 | 0.77 |
| Cl | 1 | 2.567 | 14.901 | 41.017 | 78.691 | 64 | 2.38 | 0.60 |
| Zn | 1 | 2.294 | 13.752 | 40.998 | 78.686 | 118 | 1.29 | 0.33 |
| Zn | 1 | 2.302 | 13.516 | 40.911 | 78.641 | 113 | 1.24 | 0.32 |
| Zn | 1 | 2.248 | 13.870 | 41.045 | 78.711 | 120 | 1.32 | 0.34 |
| Zn | 1 | 2.284 | 13.689 | 40.989 | 78.682 | 117 | 1.29 | 0.33 |
| Dy | 1 | 2.654 | 10.149 | 39.917 | 78.131 | 149 | 0.27 | 0.07 |
| Dy | 1 | 2.644 | 10.170 | 39.925 | 78.135 | 150 | 0.27 | 0.07 |
| Dy | 1 | 2.653 | 10.056 | 39.905 | 78.125 | 147 | 0.27 | 0.07 |
| Dy | 1 | 2.649 | 10.058 | 39.903 | 78.124 | 147 | 0.27 | 0.07 |
| Bi | 1 | 2.543 | 7.503 | 39.549 | 77.947 | 130 | 0.14 | 0.04 |
| Bi | 1 | 2.576 | 7.634 | 39.544 | 77.944 | 129 | 0.14 | 0.04 |
| Bi | 1 | 2.539 | 7.563 | 39.501 | 77.922 | 122 | 0.13 | 0.03 |
| Bi | 1 | 2.533 | 7.476 | 39.503 | 77.923 | 122 | 0.13 | 0.03 |
| Bi | 1 | 2.530 | 7.405 | 39.501 | 77.922 | 122 | 0.13 | 0.03 |
| Bi | 1 | 2.527 | 7.558 | 39.515 | 77.929 | 124 | 0.14 | 0.03 |
| Bi | 1 | 2.568 | 7.532 | 39.519 | 77.931 | 125 | 0.14 | 0.03 |
| Bi | 1 | 2.567 | 7.725 | 39.555 | 77.949 | 131 | 0.14 | 0.04 |

### Limits

As a test, six supercells were drawn from the harmonic phonons' own distribution of displacements, with zero-point motion. This is the rms force that the harmonic constants miss in them, as a share of the whole, at the first of 100, 300 and 600 K where it passes 40%. A large share need not shift an element's mean frequency much.

| T (K) | All atoms of ordering F1-39 | Cl | Bi | Dy | Zn |
| --- | --- | --- | --- | --- | --- |
| 300 | 37% | 35% | 43% | 36% | 35% |
| 600 | 43% | 41% | 49% | 39% | 42% |

| T (K) | All atoms of ordering F1-1 | Cl | Zn | Dy | Bi |
| --- | --- | --- | --- | --- | --- |
| 600 | 44% | 43% | 43% | 39% | 50% |

The motion is harmonic, so the peaks are symmetric. These values have no error bar of their own. For these phonons DFT's structure of ordering F1-39 was relaxed afresh in the learned potential, which changed it by 0.0% in volume and up to 0.33 Å in an atom's place. The phonons are those of the result, which can differ from the search's structure too. With the force constants interpolated between the supercell's own wave vectors, ordering F1-39 has imaginary modes down to 0.41i THz, which are left out of any sum that meets them. They may be artefacts of that interpolation. False softness tends to overstate the atoms' thermal motion, and makes other values that hang on the lowest modes less sure. For these phonons DFT's structure of ordering F1-1 was relaxed afresh in the learned potential, which changed it by 0.1% in volume and up to 0.35 Å in an atom's place. The phonons are those of the result, which can differ from the search's structure too. With the force constants interpolated between the supercell's own wave vectors, ordering F1-1 has imaginary modes down to 0.54i THz, which are left out of any sum that meets them. They may be artefacts of that interpolation. False softness tends to overstate the atoms' thermal motion, and makes other values that hang on the lowest modes less sure. In ordering F1-39 43% of the rms force at 600 K isn't harmonic, so its values at that temperature and above are rough. For Bi in ordering F1-39 43% of the rms force isn't harmonic at 300 K, so that element's motion is rough from there. In ordering F1-1 44% of the rms force at 600 K isn't harmonic, so its values at that temperature and above are rough. No separate long-range electric term is added to the phonons, so the splitting of longitudinal from transverse optical modes is missing at Γ and rough near it. Neutrons are strongly absorbed by natural Dy, and that absorption is left out.

## Carrier masses

The bands are VASP's, in r²SCAN, with a Hubbard U where the polymorph has one.

### Carrier masses of DyZnBi2Cl11 (F1)

The values are means over the orderings F1-1 (41%) and F1-39 (59%), by the shares that they stand for at 300 K. Each is treated as a perfect crystal, so the scattering by disorder among them is left out.

### Ordering F1-1

#### The bands

The cell, in Å, is the one relaxed in r²SCAN+rVV10, with 60 atoms. Tensors below are in its Cartesian frame, directions in square brackets are the nearest short multiples of its vectors, within 8°, and k-points are fractions of its reciprocal vectors.

```
    3.8520     0.0016     0.0035
   -0.0022    20.4252     0.0819
   -0.0212    -6.5731    19.7975
```

The density was found in r²SCAN without spin–orbit coupling, in VASP, with plane waves to 500 eV on a 7×2×2 mesh. rVV10, which serves the forces, is left out.

VASP printed these iterations, with the energy, its change and the residuals:

```
       N       E                     dE             d eps       ncg     rms          rms(c)
DAV:   1    -0.989874452363E+03   -0.98987E+03   -0.11597E+01 14295   0.160E+01    0.563E+00
DAV:   2    -0.989801769451E+03    0.72683E-01   -0.11146E+00 16740   0.938E+00    0.364E+00
DAV:   3    -0.989806739040E+03   -0.49696E-02   -0.11811E-01 17010   0.220E+00    0.884E-01
DAV:   4    -0.989807783572E+03   -0.10445E-02   -0.23176E-02 17145   0.896E-01    0.315E-01
DAV:   5    -0.989807771411E+03    0.12162E-04   -0.38261E-03 15360   0.221E-01    0.178E-01
DAV:   6    -0.989807719106E+03    0.52305E-04   -0.43812E-04  9540   0.172E-01    0.680E-02
DAV:   7    -0.989807673230E+03    0.45877E-04   -0.46475E-04  9975   0.940E-02    0.290E-02
DAV:   8    -0.989807655818E+03    0.17412E-04   -0.13059E-04  6765   0.767E-02    0.205E-02
DAV:   9    -0.989807642756E+03    0.13062E-04   -0.10340E-04  6720   0.645E-02    0.142E-02
DAV:  10    -0.989807623543E+03    0.19213E-04   -0.73393E-05  6585   0.107E-01    0.784E-03
DAV:  11    -0.989807632162E+03   -0.86195E-05   -0.14100E-04  7035   0.465E-02    0.856E-03
DAV:  12    -0.989807639199E+03   -0.70367E-05   -0.64557E-05  6090   0.455E-02
   1 F= -.98980764E+03 E0= -.98980764E+03  d E =-.560796E-78
```

Transport needs the bands' slopes within a few kT of each edge, which a uniform mesh smooths over where a valley is narrow. So the levels were found on a 10×2×2 mesh, and its spacing was then halved, up to three times, wherever a band bends sharply near an edge. That gave 134 distinct k-points, 24 of them on the uniform mesh. 54 valence and 16 conduction bands come within 1.2 eV of the edges, and BoltzTraP2 fitted each by a Fourier series that reaches 146 Å in real space. The density, the levels and the fit took 9840 s on 60 CPUs (AMD EPYC).

These are the levels in eV that VASP returned at those k-points, beginning with the nearest to either edge. V1 is the highest valence level and C1 the lowest conduction level.

| k | V3 | V2 | V1 | C1 | C2 | C3 |
| --- | --- | --- | --- | --- | --- | --- |
| (0, 0.5, 0.5) | 0.4583 | 0.5827 | 0.6339 | 4.0630 | 4.2016 | 4.3627 |
| (0, 0, 0.5) | 0.4398 | 0.5759 | 0.6356 | 4.0717 | 4.1930 | 4.3598 |
| (0, 0.25, −0.375) | 0.4465 | 0.5778 | 0.6355 | 4.0684 | 4.1965 | 4.3573 |
| (0, 0.125, 0.5) | 0.4427 | 0.5769 | 0.6354 | 4.0703 | 4.1943 | 4.3603 |
| (0, 0.125, −0.375) | 0.4447 | 0.5763 | 0.6354 | 4.0715 | 4.1933 | 4.3565 |
| (0, 0.375, −0.25) | 0.4446 | 0.5793 | 0.6351 | 4.0678 | 4.1975 | 4.3537 |
| (0, 0.25, −0.25) | 0.4469 | 0.5776 | 0.6350 | 4.0708 | 4.1942 | 4.3520 |
| (0, 0.375, −0.375) | 0.4510 | 0.5803 | 0.6350 | 4.0653 | 4.1996 | 4.3589 |
| (0, 0.25, 0.5) | 0.4496 | 0.5792 | 0.6348 | 4.0672 | 4.1974 | 4.3615 |
| (0, 0.5, 0.375) | 0.4551 | 0.5823 | 0.6340 | 4.0639 | 4.2008 | 4.3604 |
| (0, 0, 0.375) | 0.4451 | 0.5767 | 0.6346 | 4.0726 | 4.1919 | 4.3571 |
| (0, 0.375, −0.125) | 0.4414 | 0.5793 | 0.6345 | 4.0701 | 4.1953 | 4.3502 |
| (0, 0.375, 0.5) | 0.4559 | 0.5817 | 0.6342 | 4.0642 | 4.2004 | 4.3624 |
| (0, 0.5, 0) | 0.4367 | 0.5801 | 0.6344 | 4.0697 | 4.1959 | 4.3500 |
| (0, 0.5, 0.125) | 0.4393 | 0.5805 | 0.6343 | 4.0687 | 4.1968 | 4.3516 |
| (0, 0.5, 0.25) | 0.4469 | 0.5814 | 0.6342 | 4.0663 | 4.1989 | 4.3556 |
| (0, 0.125, −0.25) | 0.4506 | 0.5774 | 0.6338 | 4.0738 | 4.1907 | 4.3512 |
| (0, 0.375, 0.375) | 0.4557 | 0.5828 | 0.6332 | 4.0649 | 4.1996 | 4.3613 |
| (0, 0.125, 0.375) | 0.4479 | 0.5788 | 0.6337 | 4.0710 | 4.1933 | 4.3589 |
| (0, 0.375, 0) | 0.4413 | 0.5804 | 0.6336 | 4.0709 | 4.1944 | 4.3496 |
| (0, 0.25, −0.125) | 0.4486 | 0.5790 | 0.6334 | 4.0731 | 4.1917 | 4.3487 |
| (0, 0.25, 0.375) | 0.4526 | 0.5813 | 0.6331 | 4.0678 | 4.1965 | 4.3607 |
| (0.025, 0, 0.5) | 0.4393 | 0.5755 | 0.6329 | 4.0872 | 4.2074 | 4.3745 |
| (0.025, 0.25, −0.375) | 0.4460 | 0.5770 | 0.6329 | 4.0840 | 4.2110 | 4.3720 |
| (0.025, −0.25, 0.375) | 0.4460 | 0.5770 | 0.6329 | 4.0839 | 4.2111 | 4.3720 |
| (0, 0.375, 0.125) | 0.4445 | 0.5818 | 0.6328 | 4.0696 | 4.1954 | 4.3521 |
| (0.025, 0.125, 0.5) | 0.4421 | 0.5762 | 0.6328 | 4.0859 | 4.2087 | 4.3750 |
| (0.025, −0.125, 0.5) | 0.4421 | 0.5763 | 0.6328 | 4.0859 | 4.2088 | 4.3751 |
| (0.025, 0.125, −0.375) | 0.4439 | 0.5758 | 0.6327 | 4.0870 | 4.2077 | 4.3713 |
| (0.025, −0.125, 0.375) | 0.4439 | 0.5758 | 0.6327 | 4.0869 | 4.2078 | 4.3713 |
| (0, 0.375, 0.25) | 0.4507 | 0.5828 | 0.6326 | 4.0671 | 4.1976 | 4.3567 |
| (0.025, 0.375, −0.375) | 0.4504 | 0.5790 | 0.6325 | 4.0809 | 4.2141 | 4.3735 |
| (0.025, 0.375, −0.25) | 0.4440 | 0.5784 | 0.6325 | 4.0833 | 4.2121 | 4.3684 |
| (0.025, −0.375, 0.25) | 0.4442 | 0.5784 | 0.6325 | 4.0832 | 4.2122 | 4.3684 |
| (0.025, −0.375, 0.375) | 0.4505 | 0.5790 | 0.6325 | 4.0809 | 4.2142 | 4.3735 |
| (0.025, 0.25, 0.5) | 0.4489 | 0.5781 | 0.6324 | 4.0828 | 4.2119 | 4.3762 |
| (0.025, −0.25, 0.5) | 0.4488 | 0.5782 | 0.6324 | 4.0828 | 4.2120 | 4.3762 |
| (0, 0, 0.25) | 0.4526 | 0.5789 | 0.6323 | 4.0748 | 4.1893 | 4.3520 |
| (0.025, 0.25, −0.25) | 0.4459 | 0.5770 | 0.6323 | 4.0863 | 4.2087 | 4.3668 |
| (0.025, −0.25, 0.25) | 0.4461 | 0.5770 | 0.6323 | 4.0862 | 4.2088 | 4.3668 |
| (0.025, 0, 0.375) | 0.4440 | 0.5762 | 0.6321 | 4.0881 | 4.2064 | 4.3719 |
| (0.025, 0, −0.375) | 0.4440 | 0.5763 | 0.6321 | 4.0881 | 4.2064 | 4.3719 |
| (0.025, 0.375, 0.5) | 0.4552 | 0.5801 | 0.6319 | 4.0799 | 4.2149 | 4.3770 |
| (0.025, 0.375, −0.125) | 0.4404 | 0.5786 | 0.6319 | 4.0855 | 4.2100 | 4.3650 |
| (0.025, −0.375, 0.125) | 0.4406 | 0.5787 | 0.6319 | 4.0855 | 4.2101 | 4.3650 |
| (0.025, −0.375, 0.5) | 0.4551 | 0.5801 | 0.6319 | 4.0798 | 4.2150 | 4.3770 |
| (0.025, 0.5, 0) | 0.4359 | 0.5794 | 0.6317 | 4.0851 | 4.2107 | 4.3648 |
| (0.025, 0.5, 0.125) | 0.4386 | 0.5796 | 0.6317 | 4.0841 | 4.2115 | 4.3663 |
| (0.025, 0.5, 0.25) | 0.4464 | 0.5802 | 0.6317 | 4.0818 | 4.2135 | 4.3703 |
| (0.025, 0.5, 0.375) | 0.4544 | 0.5807 | 0.6317 | 4.0795 | 4.2154 | 4.3750 |
| (0.025, 0.5, 0.5) | 0.4576 | 0.5809 | 0.6317 | 4.0786 | 4.2161 | 4.3773 |
| (0.025, 0.5, −0.375) | 0.4543 | 0.5807 | 0.6317 | 4.0795 | 4.2154 | 4.3750 |
| (0.025, 0.5, −0.25) | 0.4463 | 0.5802 | 0.6317 | 4.0818 | 4.2135 | 4.3703 |
| (0.025, 0.5, −0.125) | 0.4385 | 0.5796 | 0.6317 | 4.0841 | 4.2115 | 4.3663 |
| (0, 0.25, 0) | 0.4499 | 0.5811 | 0.6316 | 4.0737 | 4.1907 | 4.3486 |
| (0, 0.25, 0.25) | 0.4528 | 0.5828 | 0.6314 | 4.0699 | 4.1943 | 4.3561 |
| (0, 0.125, −0.125) | 0.4549 | 0.5797 | 0.6314 | 4.0760 | 4.1880 | 4.3478 |
| (0, 0.125, 0.25) | 0.4532 | 0.5812 | 0.6313 | 4.0731 | 4.1908 | 4.3541 |
| (0.025, 0.125, 0.375) | 0.4467 | 0.5779 | 0.6313 | 4.0866 | 4.2078 | 4.3737 |
| (0.025, −0.125, 0.25) | 0.4492 | 0.5769 | 0.6313 | 4.0892 | 4.2053 | 4.3662 |
| (0.025, −0.125, −0.375) | 0.4466 | 0.5780 | 0.6313 | 4.0865 | 4.2079 | 4.3737 |
| (0.025, 0.125, −0.25) | 0.4491 | 0.5769 | 0.6312 | 4.0892 | 4.2052 | 4.3662 |
| (0.025, 0.375, 0.375) | 0.4548 | 0.5811 | 0.6311 | 4.0805 | 4.2141 | 4.3759 |
| (0.025, 0.375, 0) | 0.4401 | 0.5796 | 0.6310 | 4.0863 | 4.2091 | 4.3645 |
| (0.025, −0.375, 0) | 0.4402 | 0.5796 | 0.6310 | 4.0862 | 4.2092 | 4.3645 |
| (0.025, −0.375, −0.375) | 0.4547 | 0.5811 | 0.6310 | 4.0805 | 4.2142 | 4.3759 |
| (0.025, 0.25, 0.375) | 0.4515 | 0.5799 | 0.6309 | 4.0834 | 4.2110 | 4.3755 |
| (0.025, −0.25, −0.375) | 0.4514 | 0.5800 | 0.6309 | 4.0833 | 4.2111 | 4.3755 |
| (0.025, 0.25, −0.125) | 0.4472 | 0.5783 | 0.6308 | 4.0884 | 4.2063 | 4.3636 |
| (0.025, −0.25, 0.125) | 0.4473 | 0.5783 | 0.6308 | 4.0884 | 4.2064 | 4.3636 |
| (0, 0.25, 0.125) | 0.4514 | 0.5827 | 0.6307 | 4.0724 | 4.1918 | 4.3514 |
| (0.025, 0.375, 0.125) | 0.4434 | 0.5807 | 0.6304 | 4.0851 | 4.2100 | 4.3669 |
| (0.025, 0.375, 0.25) | 0.4497 | 0.5813 | 0.6304 | 4.0827 | 4.2121 | 4.3715 |
| (0.025, −0.375, −0.25) | 0.4497 | 0.5814 | 0.6304 | 4.0826 | 4.2122 | 4.3715 |
| (0.025, −0.375, −0.125) | 0.4434 | 0.5807 | 0.6304 | 4.0850 | 4.2101 | 4.3670 |
| (0.025, 0, 0.25) | 0.4510 | 0.5781 | 0.6299 | 4.0902 | 4.2038 | 4.3671 |
| (0.025, 0, −0.25) | 0.4510 | 0.5782 | 0.6299 | 4.0901 | 4.2038 | 4.3671 |
| (0, 0, 0.125) | 0.4576 | 0.5813 | 0.6296 | 4.0771 | 4.1865 | 4.3482 |
| (0, 0.125, 0) | 0.4568 | 0.5820 | 0.6294 | 4.0768 | 4.1869 | 4.3474 |
| (0, 0.125, 0.125) | 0.4562 | 0.5826 | 0.6294 | 4.0755 | 4.1881 | 4.3497 |
| (0.025, 0.25, 0.25) | 0.4515 | 0.5813 | 0.6293 | 4.0854 | 4.2088 | 4.3711 |
| (0.025, −0.25, −0.25) | 0.4514 | 0.5814 | 0.6293 | 4.0853 | 4.2089 | 4.3711 |
| (0.025, 0.25, 0) | 0.4483 | 0.5802 | 0.6292 | 4.0891 | 4.2053 | 4.3636 |
| (0.025, −0.25, 0) | 0.4485 | 0.5802 | 0.6292 | 4.0890 | 4.2055 | 4.3636 |
| (0.025, 0.125, 0.25) | 0.4516 | 0.5800 | 0.6291 | 4.0885 | 4.2053 | 4.3692 |
| (0.025, −0.125, −0.25) | 0.4516 | 0.5801 | 0.6291 | 4.0885 | 4.2054 | 4.3692 |
| (0.025, 0.125, −0.125) | 0.4532 | 0.5790 | 0.6290 | 4.0913 | 4.2026 | 4.3630 |
| (0.025, −0.125, 0.125) | 0.4533 | 0.5790 | 0.6290 | 4.0913 | 4.2027 | 4.3630 |
| (0.025, 0.25, 0.125) | 0.4499 | 0.5815 | 0.6286 | 4.0878 | 4.2064 | 4.3664 |
| (0, 0, 0) | 0.4593 | 0.5824 | 0.6285 | 4.0781 | 4.1853 | 4.3469 |
| (0.025, −0.25, −0.125) | 0.4499 | 0.5815 | 0.6285 | 4.0877 | 4.2065 | 4.3665 |
| (0.025, 0, 0.125) | 0.4558 | 0.5803 | 0.6275 | 4.0923 | 4.2011 | 4.3635 |
| (0.025, 0, −0.125) | 0.4558 | 0.5803 | 0.6275 | 4.0923 | 4.2011 | 4.3635 |
| (0.025, 0.125, 0) | 0.4550 | 0.5809 | 0.6273 | 4.0920 | 4.2015 | 4.3626 |
| (0.025, 0.125, 0.125) | 0.4544 | 0.5813 | 0.6273 | 4.0908 | 4.2027 | 4.3649 |
| (0.025, −0.125, 0) | 0.4551 | 0.5809 | 0.6273 | 4.0920 | 4.2016 | 4.3627 |
| (0.025, −0.125, −0.125) | 0.4545 | 0.5814 | 0.6273 | 4.0908 | 4.2028 | 4.3650 |
| (0.025, 0, 0) | 0.4575 | 0.5813 | 0.6265 | 4.0933 | 4.1999 | 4.3622 |
| (0.05, 0.25, 0.5) | 0.4471 | 0.5748 | 0.6251 | 4.1282 | 4.2537 | 4.4185 |
| (0.05, 0.5, 0.5) | 0.4554 | 0.5758 | 0.6251 | 4.1241 | 4.2581 | 4.4194 |
| (0.05, 0, 0.5) | 0.4384 | 0.5740 | 0.6250 | 4.1325 | 4.2492 | 4.4170 |
| (0.05, −0.25, 0.5) | 0.4470 | 0.5749 | 0.6250 | 4.1281 | 4.2539 | 4.4186 |
| (0.05, 0.25, −0.25) | 0.4438 | 0.5750 | 0.6245 | 4.1312 | 4.2509 | 4.4096 |
| (0.05, 0.5, 0.25) | 0.4449 | 0.5763 | 0.6245 | 4.1269 | 4.2558 | 4.4126 |
| (0.05, 0.5, −0.25) | 0.4447 | 0.5763 | 0.6245 | 4.1269 | 4.2558 | 4.4126 |
| (0.05, −0.25, 0.25) | 0.4439 | 0.5750 | 0.6245 | 4.1311 | 4.2512 | 4.4096 |
| (0.05, 0.5, 0) | 0.4341 | 0.5769 | 0.6239 | 4.1299 | 4.2532 | 4.4073 |
| (0.05, 0, 0.25) | 0.4465 | 0.5758 | 0.6228 | 4.1349 | 4.2459 | 4.4107 |
| (0.05, 0, −0.25) | 0.4466 | 0.5759 | 0.6228 | 4.1349 | 4.2458 | 4.4107 |
| (0.05, 0.25, 0.25) | 0.4476 | 0.5771 | 0.6228 | 4.1305 | 4.2507 | 4.4143 |
| (0.05, −0.25, −0.25) | 0.4475 | 0.5772 | 0.6228 | 4.1304 | 4.2509 | 4.4143 |
| (0.05, 0.25, 0) | 0.4440 | 0.5773 | 0.6222 | 4.1336 | 4.2477 | 4.4071 |
| (0.05, −0.25, 0) | 0.4443 | 0.5773 | 0.6222 | 4.1335 | 4.2480 | 4.4071 |
| (0.05, 0, 0) | 0.4520 | 0.5779 | 0.6204 | 4.1375 | 4.2423 | 4.4066 |
| (0.1, 0.5, 0.5) | 0.4543 | 0.5579 | 0.5973 | 4.2854 | 4.4023 | 4.5643 |
| (0.1, 0.5, 0) | 0.4359 | 0.5617 | 0.5971 | 4.2890 | 4.4001 | 4.5527 |
| (0.1, 0, 0) | 0.4359 | 0.5645 | 0.5960 | 4.2944 | 4.3889 | 4.5595 |
| (0.1, 0, 0.5) | 0.4422 | 0.5641 | 0.5952 | 4.2928 | 4.3928 | 4.5608 |
| (0.2, 0, 0) | 0.4505 | 0.4914 | 0.5411 | 4.6211 | 4.7294 | 4.7745 |
| (0.2, 0.5, 0.5) | 0.4685 | 0.4787 | 0.5378 | 4.6237 | 4.7294 | 4.7699 |
| (0.2, 0.5, 0) | 0.4774 | 0.4858 | 0.5334 | 4.6258 | 4.7303 | 4.7615 |
| (0.2, 0, 0.5) | 0.4516 | 0.4965 | 0.5329 | 4.6216 | 4.7280 | 4.7749 |
| (0.3, 0, 0.5) | 0.4031 | 0.4333 | 0.4830 | 4.6504 | 4.8185 | 4.9715 |
| (0.3, 0.5, 0.5) | 0.3987 | 0.4477 | 0.4826 | 4.6510 | 4.8199 | 4.9769 |
| (0.3, 0.5, 0) | 0.4180 | 0.4430 | 0.4779 | 4.6509 | 4.8202 | 4.9684 |
| (0.3, 0, 0) | 0.4208 | 0.4309 | 0.4776 | 4.6508 | 4.8200 | 4.9641 |
| (0.4, 0, 0) | 0.3232 | 0.4002 | 0.4338 | 4.6125 | 4.8669 | 4.9779 |
| (0.4, 0.5, 0) | 0.3423 | 0.3733 | 0.4326 | 4.6123 | 4.8674 | 4.9820 |
| (0.4, 0, 0.5) | 0.3527 | 0.3802 | 0.4280 | 4.6123 | 4.8691 | 4.9729 |
| (0.4, 0.5, 0.5) | 0.3420 | 0.3717 | 0.4245 | 4.6123 | 4.8699 | 4.9760 |
| (0.5, 0, 0.5) | 0.3329 | 0.3510 | 0.4060 | 4.5935 | 4.9397 | 4.9622 |
| (0.5, 0.5, 0.5) | 0.3243 | 0.3472 | 0.4052 | 4.5931 | 4.9429 | 4.9628 |
| (0.5, 0, 0) | 0.3224 | 0.3522 | 0.4048 | 4.5933 | 4.9439 | 4.9625 |
| (0.5, 0.5, 0) | 0.3208 | 0.3481 | 0.4018 | 4.5933 | 4.9468 | 4.9631 |

BoltzTraP2 returned 0.6356 eV for the valence band's top and 4.0630 eV for the conduction band's bottom. Their difference is a gap of 3.427 eV, against 3.398 eV in the run that relaxed the cell, which had rVV10 and other settings. The gap is left as it is, with no hybrid's correction.

A series can swing between its points, so 20 further k-points beside the edges were calculated and kept out of the fit:

| k | V1 calculated | V1 fitted | C1 calculated | C1 fitted |
| --- | --- | --- | --- | --- |
| (0.003, −0.035, −0.022) | 0.6285 | 0.6285 | 4.0781 | 4.0782 |
| (−0.016, −0.026, 0.056) | 0.6281 | 0.6281 | 4.0839 | 4.0839 |
| (−0.01, 0.096, −0.141) | 0.6309 | 0.6309 | 4.0786 | 4.0786 |
| (−0.041, 0.176, 0.114) | 0.6241 | 0.6241 | 4.1149 | 4.1149 |
| (0.003, −0.035, 0.479) | 0.6355 | 0.6356 | 4.0718 | 4.0718 |
| (−0.016, −0.026, −0.444) | 0.6342 | 0.6342 | 4.0779 | 4.0780 |
| (−0.01, 0.096, 0.359) | 0.6333 | 0.6332 | 4.0741 | 4.0741 |
| (−0.041, 0.176, −0.387) | 0.6285 | 0.6285 | 4.1111 | 4.1111 |
| (0.003, 0.464, −0.022) | 0.6343 | 0.6343 | 4.0700 | 4.0700 |
| (−0.016, 0.474, 0.056) | 0.6332 | 0.6332 | 4.0756 | 4.0756 |
| (−0.01, −0.404, −0.141) | 0.6328 | 0.6328 | 4.0712 | 4.0713 |
| (−0.041, −0.323, 0.114) | 0.6271 | 0.6271 | 4.1120 | 4.1119 |
| (0.003, 0.464, 0.479) | 0.6338 | 0.6338 | 4.0633 | 4.0633 |
| (−0.016, 0.474, −0.444) | 0.6332 | 0.6331 | 4.0695 | 4.0694 |
| (−0.01, −0.404, 0.359) | 0.6345 | 0.6345 | 4.0675 | 4.0674 |
| (−0.041, −0.323, −0.387) | 0.6273 | 0.6274 | 4.1071 | 4.1070 |
| (0.103, 0.464, 0.479) | 0.5952 | 0.5954 | 4.2969 | 4.2968 |
| (0.084, 0.474, −0.444) | 0.6080 | 0.6074 | 4.2271 | 4.2273 |
| (0.09, −0.404, 0.359) | 0.6038 | 0.6037 | 4.2499 | 4.2502 |
| (0.059, −0.323, −0.387) | 0.6207 | 0.6205 | 4.1498 | 4.1500 |

Over all the bands, weighted by how near each level is to its edge, the root mean square miss is 0.5 meV. The series doesn't overshoot the calculated edges.

#### Valleys and band edges

A valley is a minimum of a band's distance from the gap. Minima with a barrier of under 15 meV between them count as one valley, which is placed at a point of symmetry if it holds one, and its depth is that of its lowest point. These lie within 0.3 eV of their edge. Copies are those that symmetry makes, less any that are joined in that way, and more copies or bands hold more carriers at the same energy.

| Carriers | k | Depth (eV) | Copies | Bands |
| --- | --- | --- | --- | --- |
| holes | (0, 0, 0.5) | 0.000 | 1 | 1 |
| holes | (0, 0.5, 0.5) | 0.053 | 1 | 1 |
| holes | (0, 0, 0.5) | 0.214 | 1 | 1 |
| holes | (0.104, 0, 0) | 0.235 | 2 | 1 |
| holes | (0, 0.5, 0) | 0.267 | 1 | 1 |
| holes | (0, 0, 0) | 0.283 | 1 | 1 |
| holes | (0, 0, 0) | 0.300 | 1 | 1 |
| electrons | (0, 0.5, 0.5) | 0.000 | 1 | 1 |
| electrons | (0, 0, 0) | 0.122 | 1 | 1 |
| electrons | (0, 0, 0) | 0.284 | 1 | 1 |

The highest valence band is 0.23 eV wide among the calculated points, and the lowest conduction band 0.59 eV.

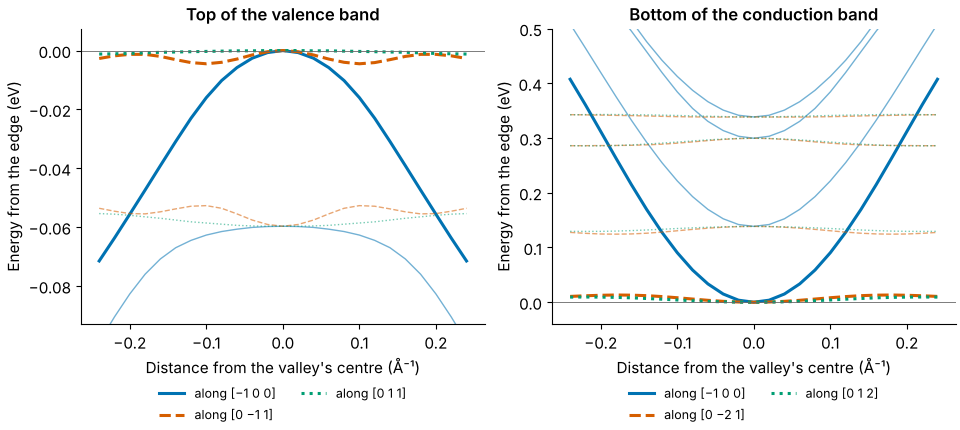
The interpolated bands of ordering F1-1 of DyZnBi2Cl11 (F1) near each edge, in r²SCAN, along the three principal axes of that side's conductivity. Thick lines are the band at the edge, and thin ones any of the next three that come into view. The two panels have their own scales.

The band at the holes' edge, in eV from that edge, through k = (0, 0, 0.5):

| Distance (Å⁻¹) | Along [−1 0 0] | Along [0 −1 1] | Along [0 1 1] |
| --- | --- | --- | --- |
| −0.24 | −0.0715 | −0.0027 | −0.0012 |
| −0.22 | −0.0637 | −0.0018 | −0.0011 |
| −0.20 | −0.0556 | −0.0013 | −0.0010 |
| −0.18 | −0.0474 | −0.0013 | −0.0008 |
| −0.16 | −0.0391 | −0.0020 | −0.0006 |
| −0.14 | −0.0309 | −0.0031 | −0.0005 |
| −0.12 | −0.0230 | −0.0041 | −0.0004 |
| −0.10 | −0.0160 | −0.0045 | −0.0003 |
| −0.08 | −0.0102 | −0.0040 | −0.0002 |
| −0.06 | −0.0058 | −0.0029 | −0.0001 |
| −0.04 | −0.0026 | −0.0015 | −0.0001 |
| −0.02 | −0.0007 | −0.0004 | 0.0000 |
| 0.00 | 0.0000 | 0.0000 | 0.0000 |
| 0.02 | −0.0007 | −0.0004 | 0.0000 |
| 0.04 | −0.0026 | −0.0015 | −0.0001 |
| 0.06 | −0.0058 | −0.0029 | −0.0001 |
| 0.08 | −0.0102 | −0.0040 | −0.0002 |
| 0.10 | −0.0160 | −0.0045 | −0.0003 |
| 0.12 | −0.0230 | −0.0041 | −0.0004 |
| 0.14 | −0.0309 | −0.0031 | −0.0005 |
| 0.16 | −0.0391 | −0.0020 | −0.0006 |
| 0.18 | −0.0474 | −0.0013 | −0.0008 |
| 0.20 | −0.0556 | −0.0013 | −0.0010 |
| 0.22 | −0.0637 | −0.0018 | −0.0011 |
| 0.24 | −0.0715 | −0.0027 | −0.0012 |

Its rise is its mean move away from the gap at ±0.04 Å⁻¹, and a parabola has m/mₑ = 3.81 eV Å² × k² over that rise. These masses are the fitted series' at this one point, and the next section's average over all the warm carriers.

| Along | Rise (meV) | Mass (mₑ) |
| --- | --- | --- |
| [−1 0 0] | 2.60 | 2.3 |
| [0 −1 1] | 1.50 | 4.1 |
| [0 1 1] | 0.10 | flat |

The band at the electrons' edge, in eV from that edge, through k = (0, 0.5, 0.5):

| Distance (Å⁻¹) | Along [−1 0 0] | Along [0 −2 1] | Along [0 1 2] |
| --- | --- | --- | --- |
| −0.24 | 0.4075 | 0.0106 | 0.0093 |
| −0.22 | 0.3607 | 0.0118 | 0.0095 |
| −0.20 | 0.3120 | 0.0127 | 0.0093 |
| −0.18 | 0.2630 | 0.0132 | 0.0088 |
| −0.16 | 0.2150 | 0.0129 | 0.0080 |
| −0.14 | 0.1695 | 0.0120 | 0.0068 |
| −0.12 | 0.1277 | 0.0103 | 0.0055 |
| −0.10 | 0.0905 | 0.0082 | 0.0041 |
| −0.08 | 0.0588 | 0.0058 | 0.0028 |
| −0.06 | 0.0335 | 0.0035 | 0.0016 |
| −0.04 | 0.0150 | 0.0016 | 0.0007 |
| −0.02 | 0.0037 | 0.0004 | 0.0001 |
| 0.00 | 0.0000 | 0.0000 | 0.0000 |
| 0.02 | 0.0037 | 0.0004 | 0.0001 |
| 0.04 | 0.0150 | 0.0016 | 0.0007 |
| 0.06 | 0.0335 | 0.0035 | 0.0016 |
| 0.08 | 0.0588 | 0.0058 | 0.0028 |
| 0.10 | 0.0905 | 0.0082 | 0.0041 |
| 0.12 | 0.1277 | 0.0103 | 0.0055 |
| 0.14 | 0.1695 | 0.0120 | 0.0068 |
| 0.16 | 0.2150 | 0.0129 | 0.0080 |
| 0.18 | 0.2630 | 0.0132 | 0.0088 |
| 0.20 | 0.3120 | 0.0127 | 0.0093 |
| 0.22 | 0.3607 | 0.0118 | 0.0095 |
| 0.24 | 0.4075 | 0.0106 | 0.0093 |

Its rises and masses are found in the same way.

| Along | Rise (meV) | Mass (mₑ) |
| --- | --- | --- |
| [−1 0 0] | 15.00 | 0.41 |
| [0 −2 1] | 1.60 | 3.8 |
| [0 1 2] | 0.70 | 8.7 |

#### Effective masses

The mass that counts for conduction averages over every valley and band that the carriers occupy. With one time τ between collisions, σ = ne²τ/m, so the calculated σ/τ and n give the tensor 1/m without any knowledge of τ.

For holes at 300 K, BoltzTraP2 returned these densities and conductivities, with σ/τ in 10¹⁶ S/(m s):

| Fermi level into the band (eV) | Holes per cm³ | xx | xy | xz | yy | yz | zz |
| --- | --- | --- | --- | --- | --- | --- | --- |
| −0.250 | 1.33×10¹⁶ | 0.0108 | 0.0000 | 0.0000 | 0.0002 | −0.0001 | 0.0001 |
| −0.230 | 2.89×10¹⁶ | 0.0233 | 0.0000 | 0.0000 | 0.0004 | −0.0002 | 0.0003 |
| −0.210 | 6.26×10¹⁶ | 0.0505 | 0.0000 | 0.0000 | 0.0008 | −0.0004 | 0.0006 |
| −0.190 | 1.36×10¹⁷ | 0.1095 | 0.0000 | 0.0001 | 0.0017 | −0.0009 | 0.0013 |
| −0.170 | 2.94×10¹⁷ | 0.2372 | 0.0001 | 0.0002 | 0.0037 | −0.0020 | 0.0029 |
| −0.150 | 6.37×10¹⁷ | 0.5136 | 0.0002 | 0.0005 | 0.0081 | −0.0044 | 0.0063 |
| −0.130 | 1.38×10¹⁸ | 1.1107 | 0.0004 | 0.0010 | 0.0174 | −0.0094 | 0.0136 |
| −0.110 | 2.97×10¹⁸ | 2.3955 | 0.0009 | 0.0022 | 0.0375 | −0.0201 | 0.0292 |
| −0.090 | 6.39×10¹⁸ | 5.1367 | 0.0019 | 0.0048 | 0.0798 | −0.0427 | 0.0620 |
| −0.070 | 1.36×10¹⁹ | 10.8821 | 0.0041 | 0.0101 | 0.1666 | −0.0881 | 0.1290 |
| −0.050 | 2.84×10¹⁹ | 22.4959 | 0.0084 | 0.0209 | 0.3347 | −0.1726 | 0.2571 |
| −0.030 | 5.70×10¹⁹ | 44.4025 | 0.0165 | 0.0411 | 0.6288 | −0.3075 | 0.4744 |

Between those rows, the 1.0×10¹⁷ holes per cm³ of a net doping of 10¹⁷ have this σ/τ, in the same unit:

```
    0.080661     0.000030     0.000075
    0.000030     0.001269    -0.000685
    0.000075    -0.000685     0.000990
```

Dividing by ne²/mₑ = 0.2818, also in that unit, gives 1/m in 1/mₑ:

```
    0.28624     0.00011     0.00027
    0.00011     0.00450    -0.00243
    0.00027    -0.00243     0.00351
```

Its principal masses are 3.5 along [1 0 0], over 30 along [0 1 −1] and over 30 along [0 1 1]. The conductivity mass of grains side by side is their harmonic mean, 10.2 mₑ. The Fermi level lies 0.198 eV from the edge, inside the gap, where one parabolic band of free electrons would hold 1.19×10¹⁶ per cm³. The density-of-states mass is therefore (1.00×10¹⁷/1.19×10¹⁶)^(2/3) = 4.14 mₑ.

With four different tenths of the k-points left out of the fit, though never the two at the edges, the conductivity mass is 10.27, 10.19, 10.11 and 10.19. Its largest change, 0.087 mₑ, is taken as the error from the sampling.

For electrons at 300 K, BoltzTraP2 returned these densities and conductivities, with σ/τ in 10¹⁶ S/(m s):

| Fermi level into the band (eV) | Electrons per cm³ | xx | xy | xz | yy | yz | zz |
| --- | --- | --- | --- | --- | --- | --- | --- |
| −0.220 | 1.14×10¹⁶ | 0.0758 | 0.0000 | 0.0001 | 0.0006 | −0.0001 | 0.0003 |
| −0.200 | 2.47×10¹⁶ | 0.1644 | 0.0001 | 0.0001 | 0.0014 | −0.0002 | 0.0007 |
| −0.180 | 5.35×10¹⁶ | 0.3562 | 0.0001 | 0.0003 | 0.0030 | −0.0005 | 0.0015 |
| −0.160 | 1.16×10¹⁷ | 0.7715 | 0.0003 | 0.0007 | 0.0065 | −0.0011 | 0.0033 |
| −0.140 | 2.51×10¹⁷ | 1.6702 | 0.0006 | 0.0015 | 0.0141 | −0.0024 | 0.0071 |
| −0.120 | 5.42×10¹⁷ | 3.6101 | 0.0012 | 0.0033 | 0.0304 | −0.0052 | 0.0153 |
| −0.100 | 1.17×10¹⁸ | 7.7775 | 0.0026 | 0.0070 | 0.0651 | −0.0111 | 0.0327 |
| −0.080 | 2.50×10¹⁸ | 16.6387 | 0.0056 | 0.0150 | 0.1375 | −0.0235 | 0.0690 |
| −0.060 | 5.27×10¹⁸ | 35.0810 | 0.0120 | 0.0317 | 0.2824 | −0.0480 | 0.1415 |
| −0.040 | 1.08×10¹⁹ | 71.8479 | 0.0250 | 0.0651 | 0.5482 | −0.0927 | 0.2739 |
| −0.020 | 2.10×10¹⁹ | 139.5110 | 0.0498 | 0.1267 | 0.9623 | −0.1606 | 0.4776 |
| 0.000 | 3.77×10¹⁹ | 248.8040 | 0.0922 | 0.2268 | 1.4479 | −0.2367 | 0.7098 |
| +0.020 | 6.06×10¹⁹ | 397.1670 | 0.1532 | 0.3632 | 1.8144 | −0.2872 | 0.8697 |
| +0.040 | 8.73×10¹⁹ | 566.0240 | 0.2253 | 0.5183 | 1.9548 | −0.2955 | 0.9028 |

Between those rows, the 1.0×10¹⁷ electrons per cm³ of a net doping of 10¹⁷ have this σ/τ, in the same unit:

```
    0.6662     0.0002     0.0006
    0.0002     0.0056    -0.0010
    0.0006    -0.0010     0.0028
```

Dividing by ne²/mₑ = 0.2818, also in that unit, gives 1/m in 1/mₑ:

```
    2.364     0.001     0.002
    0.001     0.020    -0.003
    0.002    -0.003     0.010
```

Its principal masses are 0.42 along [1 0 0], over 30 along [0 2 −1] and over 30 along [0 1 2]. The conductivity mass of grains side by side is their harmonic mean, 1.25 mₑ. The Fermi level lies 0.164 eV from the edge, inside the gap, where one parabolic band of free electrons would hold 4.44×10¹⁶ per cm³. The density-of-states mass is therefore (1.00×10¹⁷/4.44×10¹⁶)^(2/3) = 1.72 mₑ.

With four different tenths of the k-points left out of the fit, though never the two at the edges, the conductivity mass is 1.252, 1.253, 1.253 and 1.253. Its largest change, 8.0×10⁻⁴ mₑ, is taken as the error from the sampling. BoltzTraP2's four fits and sums, for both carriers, took 35 s on 4 CPUs (AMD EPYC).

Hotter carriers reach further from the edge, where a band is no longer a parabola and other valleys begin:

| Carriers | T (K) | Lightest | Middle | Heaviest | Conductivity mass | Density-of-states mass |
| --- | --- | --- | --- | --- | --- | --- |
| holes | 300 | 3.49 | over 30 | over 30 | 10.2 | 4.14 |
| holes | 600 | 5.24 | over 30 | over 30 | 15.1 | 3.55 |
| holes | 900 | 7.65 | over 30 | over 30 | 21.5 | 3.60 |
| electrons | 300 | 0.423 | over 30 | over 30 | 1.25 | 1.72 |
| electrons | 600 | 0.446 | over 30 | over 30 | 1.33 | 1.27 |
| electrons | 900 | 0.478 | over 30 | over 30 | 1.43 | 1.10 |

#### The undoped crystal

A band holds carriers as N = 2(m kT/2πħ²)^(3/2) levels at its edge would, with m the density-of-states mass above. Heat then excites nᵢ = √(N_c N_v) exp(−E_g/2kT) of each kind. The gap is 3.427 eV, as these bands have it, with no hybrid's correction, which may make nᵢ too high, and is kept at its value for atoms at rest.

| T (K) | N_c (per cm³) | N_v (per cm³) | E_g/2kT | nᵢ (per cm³) | Fermi level above the valence top (eV) |
| --- | --- | --- | --- | --- | --- |
| 300 | 5.65×10¹⁹ | 2.11×10²⁰ | 66.29 | 1.78×10⁻⁹ | 1.731 |
| 600 | 1.01×10²⁰ | 4.74×10²⁰ | 33.14 | 8.82×10⁵ | 1.754 |
| 900 | 1.51×10²⁰ | 8.92×10²⁰ | 22.10 | 9.30×10¹⁰ | 1.783 |

### Ordering F1-39

#### The bands

The cell, in Å, is the one relaxed in r²SCAN+rVV10, with 60 atoms. Tensors below are in its Cartesian frame, directions in square brackets are the nearest short multiples of its vectors, within 8°, and k-points are fractions of its reciprocal vectors.

```
    3.8541     0.0028     0.0042
   -0.0155    20.4218     0.0608
   -0.0213    -6.4963    19.8869
```

The density was found in r²SCAN without spin–orbit coupling, in VASP, with plane waves to 500 eV on a 7×2×2 mesh. rVV10, which serves the forces, is left out.

VASP printed these iterations, with the energy, its change and the residuals:

```
       N       E                     dE             d eps       ncg     rms          rms(c)
DAV:   1    -0.989880888551E+03   -0.98988E+03   -0.11639E+01 14340   0.162E+01    0.564E+00
DAV:   2    -0.989804028219E+03    0.76860E-01   -0.11524E+00 16740   0.957E+00    0.363E+00
DAV:   3    -0.989809420560E+03   -0.53923E-02   -0.11736E-01 17085   0.219E+00    0.903E-01
DAV:   4    -0.989810412844E+03   -0.99228E-03   -0.22076E-02 17280   0.855E-01    0.313E-01
DAV:   5    -0.989810420759E+03   -0.79154E-05   -0.38860E-03 15705   0.224E-01    0.171E-01
DAV:   6    -0.989810375284E+03    0.45475E-04   -0.40706E-04  9360   0.157E-01    0.682E-02
DAV:   7    -0.989810314477E+03    0.60807E-04   -0.30720E-04  9030   0.101E-01    0.238E-02
DAV:   8    -0.989810298538E+03    0.15939E-04   -0.14402E-04  6900   0.855E-02    0.166E-02
DAV:   9    -0.989810286431E+03    0.12107E-04   -0.12224E-04  6780   0.706E-02    0.126E-02
DAV:  10    -0.989810270207E+03    0.16224E-04   -0.96102E-05  6975   0.963E-02    0.699E-03
DAV:  11    -0.989810284412E+03   -0.14205E-04   -0.19559E-04  7410   0.468E-02    0.829E-03
DAV:  12    -0.989810290691E+03   -0.62782E-05   -0.60885E-05  6180   0.428E-02
   1 F= -.98981029E+03 E0= -.98981029E+03  d E =-.324794E-94
```

Transport needs the bands' slopes within a few kT of each edge, which a uniform mesh smooths over where a valley is narrow. So the levels were found on a 10×2×2 mesh, and its spacing was then halved, up to three times, wherever a band bends sharply near an edge. That gave 134 distinct k-points, 24 of them on the uniform mesh. 54 valence and 16 conduction bands come within 1.2 eV of the edges, and BoltzTraP2 fitted each by a Fourier series that reaches 147 Å in real space. The density, the levels and the fit took 12590 s on 60 CPUs (AMD EPYC).

These are the levels in eV that VASP returned at those k-points, beginning with the nearest to either edge. V1 is the highest valence level and C1 the lowest conduction level.

| k | V3 | V2 | V1 | C1 | C2 | C3 |
| --- | --- | --- | --- | --- | --- | --- |
| (0, 0, 0) | 0.4300 | 0.5399 | 0.5743 | 4.0422 | 4.1393 | 4.2641 |
| (0, 0, 0.5) | 0.4233 | 0.5355 | 0.5786 | 4.0670 | 4.0948 | 4.2877 |
| (0, 0.125, −0.375) | 0.4274 | 0.5349 | 0.5786 | 4.0607 | 4.1033 | 4.2846 |
| (0, 0.125, 0) | 0.4293 | 0.5387 | 0.5749 | 4.0424 | 4.1391 | 4.2639 |
| (0, 0.25, −0.25) | 0.4309 | 0.5334 | 0.5784 | 4.0516 | 4.1187 | 4.2762 |
| (0, 0.125, 0.5) | 0.4307 | 0.5355 | 0.5782 | 4.0670 | 4.0943 | 4.2872 |
| (0, 0.25, −0.375) | 0.4375 | 0.5339 | 0.5782 | 4.0609 | 4.1023 | 4.2836 |
| (0, 0.25, 0) | 0.4281 | 0.5358 | 0.5762 | 4.0427 | 4.1388 | 4.2633 |
| (0, 0.375, −0.125) | 0.4293 | 0.5321 | 0.5781 | 4.0453 | 4.1325 | 4.2668 |
| (0, 0, 0.375) | 0.4242 | 0.5361 | 0.5780 | 4.0605 | 4.1037 | 4.2850 |
| (0, 0.375, −0.25) | 0.4377 | 0.5325 | 0.5780 | 4.0516 | 4.1179 | 4.2755 |
| (0, 0.5, 0) | 0.4273 | 0.5316 | 0.5779 | 4.0432 | 4.1383 | 4.2626 |
| (0, 0.125, −0.25) | 0.4251 | 0.5355 | 0.5778 | 4.0513 | 4.1194 | 4.2770 |
| (0, 0.375, 0) | 0.4274 | 0.5328 | 0.5774 | 4.0431 | 4.1384 | 4.2628 |
| (0, 0.25, −0.125) | 0.4264 | 0.5341 | 0.5776 | 4.0451 | 4.1331 | 4.2673 |
| (0, 0.5, 0.125) | 0.4323 | 0.5321 | 0.5776 | 4.0453 | 4.1321 | 4.2668 |
| (0, 0.25, 0.5) | 0.4420 | 0.5354 | 0.5772 | 4.0672 | 4.0931 | 4.2861 |
| (0, 0.375, −0.375) | 0.4459 | 0.5339 | 0.5772 | 4.0609 | 4.1013 | 4.2825 |
| (0, 0.5, 0.25) | 0.4421 | 0.5335 | 0.5769 | 4.0515 | 4.1174 | 4.2753 |
| (0, 0.125, 0.375) | 0.4330 | 0.5370 | 0.5769 | 4.0603 | 4.1032 | 4.2845 |
| (0, 0, 0.25) | 0.4266 | 0.5376 | 0.5766 | 4.0510 | 4.1196 | 4.2774 |
| (0, 0.375, 0.125) | 0.4340 | 0.5344 | 0.5764 | 4.0451 | 4.1321 | 4.2672 |
| (0, 0, 0.125) | 0.4290 | 0.5392 | 0.5750 | 4.0445 | 4.1335 | 4.2684 |
| (0, 0.125, 0.125) | 0.4322 | 0.5394 | 0.5745 | 4.0445 | 4.1331 | 4.2684 |
| (0, 0.125, −0.125) | 0.4261 | 0.5371 | 0.5763 | 4.0447 | 4.1335 | 4.2679 |
| (0, 0.25, 0.125) | 0.4340 | 0.5374 | 0.5751 | 4.0447 | 4.1325 | 4.2679 |
| (0, 0.375, 0.5) | 0.4500 | 0.5356 | 0.5761 | 4.0673 | 4.0918 | 4.2849 |
| (0, 0.5, 0.375) | 0.4499 | 0.5350 | 0.5760 | 4.0607 | 4.1008 | 4.2820 |
| (0, 0.25, 0.375) | 0.4428 | 0.5371 | 0.5758 | 4.0603 | 4.1021 | 4.2835 |
| (0, 0.5, 0.5) | 0.4528 | 0.5357 | 0.5756 | 4.0674 | 4.0913 | 4.2844 |
| (0, 0.375, 0.25) | 0.4428 | 0.5359 | 0.5756 | 4.0512 | 4.1175 | 4.2757 |
| (0, 0.125, 0.25) | 0.4336 | 0.5386 | 0.5754 | 4.0509 | 4.1190 | 4.2773 |
| (0, 0.375, 0.375) | 0.4489 | 0.5364 | 0.5754 | 4.0605 | 4.1012 | 4.2825 |
| (0.025, 0, 0.5) | 0.4217 | 0.5354 | 0.5754 | 4.0823 | 4.1095 | 4.3019 |
| (0.025, 0.125, −0.375) | 0.4259 | 0.5347 | 0.5754 | 4.0758 | 4.1183 | 4.2989 |
| (0.025, −0.125, 0.375) | 0.4257 | 0.5347 | 0.5754 | 4.0762 | 4.1178 | 4.2990 |
| (0.025, 0.25, −0.25) | 0.4297 | 0.5332 | 0.5753 | 4.0665 | 4.1338 | 4.2909 |
| (0.025, −0.25, 0.25) | 0.4294 | 0.5332 | 0.5753 | 4.0669 | 4.1333 | 4.2910 |
| (0.025, 0.25, −0.375) | 0.4361 | 0.5334 | 0.5752 | 4.0759 | 4.1173 | 4.2980 |
| (0.025, −0.25, 0.375) | 0.4359 | 0.5336 | 0.5752 | 4.0763 | 4.1168 | 4.2982 |
| (0.025, 0.125, 0.5) | 0.4292 | 0.5351 | 0.5751 | 4.0824 | 4.1090 | 4.3015 |
| (0.025, 0.375, −0.25) | 0.4366 | 0.5320 | 0.5751 | 4.0666 | 4.1329 | 4.2903 |
| (0.025, 0.375, −0.125) | 0.4283 | 0.5318 | 0.5751 | 4.0603 | 4.1475 | 4.2818 |
| (0.025, −0.375, 0.125) | 0.4282 | 0.5319 | 0.5751 | 4.0605 | 4.1472 | 4.2819 |
| (0.025, −0.125, 0.5) | 0.4290 | 0.5352 | 0.5751 | 4.0824 | 4.1089 | 4.3016 |
| (0.025, 0, 0.375) | 0.4224 | 0.5359 | 0.5750 | 4.0759 | 4.1182 | 4.2993 |
| (0.025, 0.5, 0) | 0.4264 | 0.5313 | 0.5750 | 4.0583 | 4.1531 | 4.2778 |
| (0.025, −0.375, 0.25) | 0.4364 | 0.5321 | 0.5750 | 4.0669 | 4.1325 | 4.2904 |
| (0, 0.25, 0.25) | 0.4398 | 0.5379 | 0.5749 | 4.0509 | 4.1182 | 4.2766 |
| (0.025, 0, −0.375) | 0.4225 | 0.5359 | 0.5749 | 4.0755 | 4.1187 | 4.2993 |
| (0.025, 0.125, −0.25) | 0.4236 | 0.5353 | 0.5748 | 4.0663 | 4.1345 | 4.2916 |
| (0.025, 0.5, 0.125) | 0.4313 | 0.5318 | 0.5748 | 4.0605 | 4.1468 | 4.2819 |
| (0.025, 0.5, −0.125) | 0.4313 | 0.5317 | 0.5748 | 4.0603 | 4.1470 | 4.2819 |
| (0.025, −0.125, 0.25) | 0.4233 | 0.5353 | 0.5748 | 4.0666 | 4.1340 | 4.2916 |
| (0.025, −0.25, 0.125) | 0.4248 | 0.5339 | 0.5747 | 4.0603 | 4.1478 | 4.2823 |
| (0.025, 0.25, −0.125) | 0.4251 | 0.5339 | 0.5746 | 4.0601 | 4.1481 | 4.2821 |
| (0.025, 0.375, 0) | 0.4264 | 0.5325 | 0.5746 | 4.0581 | 4.1532 | 4.2779 |
| (0.025, −0.375, 0) | 0.4262 | 0.5325 | 0.5746 | 4.0581 | 4.1532 | 4.2780 |
| (0.025, 0.25, 0.5) | 0.4405 | 0.5346 | 0.5744 | 4.0825 | 4.1077 | 4.3005 |
| (0.025, 0.375, −0.375) | 0.4445 | 0.5330 | 0.5744 | 4.0759 | 4.1163 | 4.2971 |
| (0.025, −0.375, 0.375) | 0.4444 | 0.5332 | 0.5744 | 4.0763 | 4.1158 | 4.2972 |
| (0.025, −0.25, 0.5) | 0.4404 | 0.5347 | 0.5743 | 4.0825 | 4.1077 | 4.3007 |
| (0.025, 0.5, −0.25) | 0.4409 | 0.5327 | 0.5742 | 4.0664 | 4.1324 | 4.2903 |
| (0.025, 0.125, 0.375) | 0.4313 | 0.5363 | 0.5741 | 4.0758 | 4.1177 | 4.2989 |
| (0.025, 0.5, 0.25) | 0.4408 | 0.5328 | 0.5741 | 4.0668 | 4.1320 | 4.2902 |
| (0.025, −0.125, −0.375) | 0.4312 | 0.5364 | 0.5740 | 4.0753 | 4.1182 | 4.2991 |
| (0.025, 0, 0.25) | 0.4245 | 0.5371 | 0.5738 | 4.0663 | 4.1342 | 4.2920 |
| (0.025, −0.375, −0.125) | 0.4327 | 0.5337 | 0.5738 | 4.0600 | 4.1470 | 4.2824 |
| (0.025, 0, −0.25) | 0.4246 | 0.5372 | 0.5737 | 4.0660 | 4.1346 | 4.2920 |
| (0.025, 0.375, 0.125) | 0.4328 | 0.5337 | 0.5737 | 4.0602 | 4.1468 | 4.2822 |
| (0.025, 0.125, −0.125) | 0.4243 | 0.5367 | 0.5736 | 4.0597 | 4.1485 | 4.2827 |
| (0.025, −0.25, 0) | 0.4264 | 0.5352 | 0.5736 | 4.0578 | 4.1536 | 4.2785 |
| (0.025, −0.125, 0.125) | 0.4241 | 0.5367 | 0.5736 | 4.0599 | 4.1482 | 4.2828 |
| (0.025, 0.25, 0) | 0.4266 | 0.5353 | 0.5735 | 4.0578 | 4.1536 | 4.2783 |
| (0.025, 0.375, 0.5) | 0.4486 | 0.5343 | 0.5735 | 4.0827 | 4.1065 | 4.2994 |
| (0.025, 0.5, −0.375) | 0.4486 | 0.5337 | 0.5735 | 4.0757 | 4.1158 | 4.2968 |
| (0.025, −0.375, 0.5) | 0.4485 | 0.5344 | 0.5735 | 4.0826 | 4.1065 | 4.2996 |
| (0.025, 0.5, 0.375) | 0.4486 | 0.5338 | 0.5734 | 4.0761 | 4.1153 | 4.2967 |
| (0.025, 0.25, 0.375) | 0.4413 | 0.5360 | 0.5733 | 4.0757 | 4.1167 | 4.2980 |
| (0.025, −0.25, −0.375) | 0.4412 | 0.5361 | 0.5732 | 4.0753 | 4.1171 | 4.2982 |
| (0.025, 0.375, 0.25) | 0.4415 | 0.5348 | 0.5731 | 4.0665 | 4.1321 | 4.2906 |
| (0.025, 0.5, 0.5) | 0.4514 | 0.5342 | 0.5731 | 4.0827 | 4.1060 | 4.2990 |
| (0.025, −0.375, −0.25) | 0.4414 | 0.5347 | 0.5731 | 4.0661 | 4.1325 | 4.2908 |
| (0.025, 0.375, 0.375) | 0.4475 | 0.5350 | 0.5730 | 4.0759 | 4.1157 | 4.2971 |
| (0.025, −0.375, −0.375) | 0.4474 | 0.5350 | 0.5729 | 4.0754 | 4.1162 | 4.2973 |
| (0.025, 0.125, 0.25) | 0.4317 | 0.5377 | 0.5728 | 4.0662 | 4.1336 | 4.2918 |
| (0.025, −0.125, −0.25) | 0.4316 | 0.5378 | 0.5728 | 4.0658 | 4.1341 | 4.2921 |
| (0.025, 0.25, 0.125) | 0.4324 | 0.5365 | 0.5727 | 4.0599 | 4.1472 | 4.2828 |
| (0.025, −0.25, −0.125) | 0.4323 | 0.5365 | 0.5727 | 4.0597 | 4.1474 | 4.2830 |
| (0.025, 0, 0.125) | 0.4268 | 0.5385 | 0.5725 | 4.0597 | 4.1482 | 4.2832 |
| (0.025, 0, −0.125) | 0.4268 | 0.5386 | 0.5725 | 4.0595 | 4.1485 | 4.2832 |
| (0.025, 0.25, 0.25) | 0.4382 | 0.5368 | 0.5725 | 4.0662 | 4.1328 | 4.2913 |
| (0.025, −0.25, −0.25) | 0.4381 | 0.5368 | 0.5725 | 4.0659 | 4.1332 | 4.2916 |
| (0.025, −0.125, 0) | 0.4272 | 0.5380 | 0.5725 | 4.0574 | 4.1540 | 4.2789 |
| (0.025, 0.125, 0) | 0.4273 | 0.5380 | 0.5724 | 4.0574 | 4.1540 | 4.2788 |
| (0.025, 0.125, 0.125) | 0.4302 | 0.5385 | 0.5721 | 4.0596 | 4.1478 | 4.2832 |
| (0.025, −0.125, −0.125) | 0.4301 | 0.5385 | 0.5721 | 4.0594 | 4.1480 | 4.2834 |
| (0.025, 0, 0) | 0.4277 | 0.5391 | 0.5720 | 4.0573 | 4.1541 | 4.2790 |
| (0.05, 0.5, 0) | 0.4238 | 0.5304 | 0.5664 | 4.1019 | 4.1960 | 4.3217 |
| (0.05, 0.25, −0.25) | 0.4257 | 0.5324 | 0.5663 | 4.1102 | 4.1770 | 4.3334 |
| (0.05, −0.25, 0.25) | 0.4252 | 0.5325 | 0.5663 | 4.1109 | 4.1761 | 4.3336 |
| (0.05, 0.5, 0.25) | 0.4370 | 0.5304 | 0.5660 | 4.1107 | 4.1747 | 4.3335 |
| (0.05, 0.5, −0.25) | 0.4371 | 0.5303 | 0.5660 | 4.1100 | 4.1756 | 4.3336 |
| (0.05, 0, 0.5) | 0.4171 | 0.5346 | 0.5659 | 4.1269 | 4.1518 | 4.3432 |
| (0.05, 0.25, 0.5) | 0.4359 | 0.5323 | 0.5659 | 4.1271 | 4.1501 | 4.3423 |
| (0.05, −0.25, 0.5) | 0.4356 | 0.5325 | 0.5658 | 4.1270 | 4.1501 | 4.3427 |
| (0.05, −0.25, 0) | 0.4216 | 0.5337 | 0.5657 | 4.1015 | 4.1965 | 4.3220 |
| (0.05, 0.25, 0) | 0.4221 | 0.5337 | 0.5656 | 4.1015 | 4.1965 | 4.3216 |
| (0.05, 0.5, 0.5) | 0.4471 | 0.5303 | 0.5656 | 4.1272 | 4.1484 | 4.3416 |
| (0.05, 0, 0.25) | 0.4186 | 0.5357 | 0.5655 | 4.1104 | 4.1769 | 4.3341 |
| (0.05, 0, −0.25) | 0.4187 | 0.5357 | 0.5654 | 4.1097 | 4.1778 | 4.3342 |
| (0.05, 0.25, 0.25) | 0.4333 | 0.5337 | 0.5652 | 4.1102 | 4.1755 | 4.3340 |
| (0.05, −0.25, −0.25) | 0.4331 | 0.5337 | 0.5652 | 4.1095 | 4.1764 | 4.3346 |
| (0.05, 0, 0) | 0.4209 | 0.5367 | 0.5649 | 4.1010 | 4.1970 | 4.3219 |
| (0.1, 0, 0) | 0.3992 | 0.5283 | 0.5360 | 4.2557 | 4.3470 | 4.4667 |
| (0.1, 0.5, 0.5) | 0.4305 | 0.5191 | 0.5359 | 4.2840 | 4.2962 | 4.4919 |
| (0.1, 0.5, 0) | 0.4148 | 0.5238 | 0.5356 | 4.2565 | 4.3462 | 4.4714 |
| (0.1, 0, 0.5) | 0.4054 | 0.5289 | 0.5319 | 4.2844 | 4.2992 | 4.4864 |
| (0.2, 0, 0) | 0.4168 | 0.4293 | 0.5026 | 4.5600 | 4.6958 | 4.7060 |
| (0.2, 0.5, 0.5) | 0.4158 | 0.4299 | 0.4990 | 4.5552 | 4.6918 | 4.7319 |
| (0.2, 0, 0.5) | 0.4093 | 0.4453 | 0.4934 | 4.5564 | 4.6913 | 4.7273 |
| (0.2, 0.5, 0) | 0.4157 | 0.4507 | 0.4932 | 4.5616 | 4.6936 | 4.7053 |
| (0.3, 0.5, 0.5) | 0.3710 | 0.4042 | 0.4321 | 4.5714 | 4.7872 | 4.9108 |
| (0.3, 0, 0.5) | 0.3658 | 0.3994 | 0.4299 | 4.5713 | 4.7896 | 4.9065 |
| (0.3, 0.5, 0) | 0.3654 | 0.3992 | 0.4293 | 4.5715 | 4.7860 | 4.9147 |
| (0.3, 0, 0) | 0.3649 | 0.3957 | 0.4281 | 4.5721 | 4.7888 | 4.9130 |
| (0.4, 0, 0) | 0.2995 | 0.3471 | 0.3787 | 4.5334 | 4.8276 | 4.9151 |
| (0.4, 0, 0.5) | 0.3197 | 0.3264 | 0.3773 | 4.5329 | 4.8264 | 4.9102 |
| (0.4, 0.5, 0) | 0.3213 | 0.3332 | 0.3708 | 4.5332 | 4.8263 | 4.9282 |
| (0.4, 0.5, 0.5) | 0.2962 | 0.3563 | 0.3620 | 4.5327 | 4.8246 | 4.9238 |
| (0.5, 0.5, 0.5) | 0.2579 | 0.3442 | 0.3516 | 4.5151 | 4.8746 | 4.8998 |
| (0.5, 0, 0) | 0.2875 | 0.3288 | 0.3472 | 4.5153 | 4.8722 | 4.8983 |
| (0.5, 0, 0.5) | 0.2645 | 0.3448 | 0.3458 | 4.5152 | 4.8663 | 4.8994 |
| (0.5, 0.5, 0) | 0.2862 | 0.3314 | 0.3445 | 4.5155 | 4.8768 | 4.8986 |

BoltzTraP2 returned 0.5786 eV for the valence band's top and 4.0422 eV for the conduction band's bottom. Their difference is a gap of 3.464 eV, against 3.433 eV in the run that relaxed the cell, which had rVV10 and other settings. The gap is left as it is, with no hybrid's correction.

A series can swing between its points, so 20 further k-points beside the edges were calculated and kept out of the fit:

| k | V1 calculated | V1 fitted | C1 calculated | C1 fitted |
| --- | --- | --- | --- | --- |
| (0.003, −0.035, −0.022) | 0.5743 | 0.5743 | 4.0425 | 4.0425 |
| (−0.016, −0.026, 0.056) | 0.5736 | 0.5736 | 4.0486 | 4.0487 |
| (−0.01, 0.096, −0.141) | 0.5758 | 0.5758 | 4.0476 | 4.0476 |
| (−0.041, 0.176, 0.114) | 0.5683 | 0.5683 | 4.0838 | 4.0836 |
| (0.003, −0.035, 0.479) | 0.5786 | 0.5785 | 4.0669 | 4.0670 |
| (−0.016, −0.026, −0.444) | 0.5772 | 0.5771 | 4.0714 | 4.0715 |
| (−0.01, 0.096, 0.359) | 0.5766 | 0.5765 | 4.0613 | 4.0612 |
| (−0.041, 0.176, −0.387) | 0.5702 | 0.5702 | 4.1022 | 4.1026 |
| (0.003, 0.464, −0.022) | 0.5779 | 0.5779 | 4.0435 | 4.0435 |
| (−0.016, 0.474, 0.056) | 0.5766 | 0.5766 | 4.0496 | 4.0496 |
| (−0.01, −0.404, −0.141) | 0.5762 | 0.5762 | 4.0481 | 4.0481 |
| (−0.041, −0.323, 0.114) | 0.5700 | 0.5701 | 4.0845 | 4.0843 |
| (0.003, 0.464, 0.479) | 0.5756 | 0.5756 | 4.0673 | 4.0673 |
| (−0.016, 0.474, −0.444) | 0.5748 | 0.5748 | 4.0718 | 4.0719 |
| (−0.01, −0.404, 0.359) | 0.5766 | 0.5766 | 4.0618 | 4.0617 |
| (−0.041, −0.323, −0.387) | 0.5688 | 0.5689 | 4.1018 | 4.1022 |
| (0.103, −0.035, −0.022) | 0.5339 | 0.5344 | 4.2665 | 4.2666 |
| (0.084, −0.026, 0.056) | 0.5469 | 0.5457 | 4.2004 | 4.2006 |
| (0.09, 0.096, −0.141) | 0.5418 | 0.5421 | 4.2234 | 4.2248 |
| (0.059, 0.176, 0.114) | 0.5612 | 0.5607 | 4.1255 | 4.1256 |

Over all the bands, weighted by how near each level is to its edge, the root mean square miss is 0.7 meV. The series doesn't overshoot the calculated edges.

#### Valleys and band edges

A valley is a minimum of a band's distance from the gap. Minima with a barrier of under 15 meV between them count as one valley, which is placed at a point of symmetry if it holds one, and its depth is that of its lowest point. These lie within 0.3 eV of their edge. Copies are those that symmetry makes, less any that are joined in that way, and more copies or bands hold more carriers at the same energy.

| Carriers | k | Depth (eV) | Copies | Bands |
| --- | --- | --- | --- | --- |
| holes | (0, 0, 0.5) | 0.000 | 1 | 1 |
| holes | (0, 0, 0) | 0.039 | 1 | 1 |
| holes | (0, 0.5, 0.5) | 0.126 | 1 | 1 |
| holes | (0, 0, 0.5) | 0.187 | 1 | 1 |
| holes | (0, 0, 0) | 0.215 | 1 | 1 |
| holes | (0, 0.5, 0) | 0.235 | 1 | 1 |
| holes | (0, 0.5, 0) | 0.257 | 1 | 1 |
| electrons | (0, 0, 0) | 0.000 | 1 | 1 |
| electrons | (0, 0.5, 0.5) | 0.049 | 1 | 1 |
| electrons | (0, 0.5, 0) | 0.220 | 1 | 1 |

The highest valence band is 0.23 eV wide among the calculated points, and the lowest conduction band 0.53 eV.

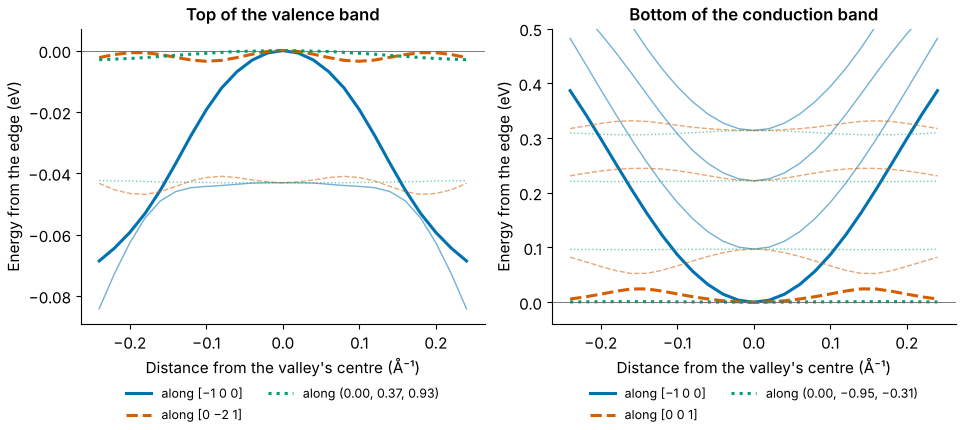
The interpolated bands of ordering F1-39 of DyZnBi2Cl11 (F1) near each edge, in r²SCAN, along the three principal axes of that side's conductivity. Thick lines are the band at the edge, and thin ones any of the next three that come into view. The two panels have their own scales.

The band at the holes' edge, in eV from that edge, through k = (0, 0, 0.5):

| Distance (Å⁻¹) | Along [−1 0 0] | Along [0 −2 1] | Along (0.00, 0.37, 0.93) |
| --- | --- | --- | --- |
| −0.24 | −0.0686 | −0.0023 | −0.0030 |
| −0.22 | −0.0644 | −0.0013 | −0.0028 |
| −0.20 | −0.0593 | −0.0007 | −0.0026 |
| −0.18 | −0.0531 | −0.0007 | −0.0023 |
| −0.16 | −0.0455 | −0.0013 | −0.0019 |
| −0.14 | −0.0368 | −0.0022 | −0.0016 |
| −0.12 | −0.0277 | −0.0031 | −0.0012 |
| −0.10 | −0.0193 | −0.0035 | −0.0009 |
| −0.08 | −0.0122 | −0.0032 | −0.0006 |
| −0.06 | −0.0069 | −0.0023 | −0.0003 |
| −0.04 | −0.0031 | −0.0012 | −0.0002 |
| −0.02 | −0.0008 | −0.0003 | −0.0001 |
| 0.00 | 0.0000 | 0.0000 | 0.0000 |
| 0.02 | −0.0008 | −0.0003 | −0.0001 |
| 0.04 | −0.0031 | −0.0012 | −0.0002 |
| 0.06 | −0.0069 | −0.0023 | −0.0003 |
| 0.08 | −0.0122 | −0.0032 | −0.0006 |
| 0.10 | −0.0193 | −0.0035 | −0.0009 |
| 0.12 | −0.0277 | −0.0031 | −0.0012 |
| 0.14 | −0.0368 | −0.0022 | −0.0016 |
| 0.16 | −0.0455 | −0.0013 | −0.0019 |
| 0.18 | −0.0531 | −0.0007 | −0.0023 |
| 0.20 | −0.0593 | −0.0007 | −0.0026 |
| 0.22 | −0.0644 | −0.0013 | −0.0028 |
| 0.24 | −0.0686 | −0.0023 | −0.0030 |

Its rise is its mean move away from the gap at ±0.04 Å⁻¹, and a parabola has m/mₑ = 3.81 eV Å² × k² over that rise. These masses are the fitted series' at this one point, and the next section's average over all the warm carriers.

| Along | Rise (meV) | Mass (mₑ) |
| --- | --- | --- |
| [−1 0 0] | 3.10 | 2.0 |
| [0 −2 1] | 1.20 | 5.1 |
| (0.00, 0.37, 0.93) | 0.20 | flat |

The band at the electrons' edge, in eV from that edge, through k = (0, 0, 0):

| Distance (Å⁻¹) | Along [−1 0 0] | Along [0 0 1] | Along (0.00, −0.95, −0.31) |
| --- | --- | --- | --- |
| −0.24 | 0.3867 | 0.0058 | 0.0005 |
| −0.22 | 0.3441 | 0.0098 | 0.0007 |
| −0.20 | 0.2989 | 0.0147 | 0.0009 |
| −0.18 | 0.2525 | 0.0201 | 0.0010 |
| −0.16 | 0.2067 | 0.0242 | 0.0010 |
| −0.14 | 0.1630 | 0.0243 | 0.0010 |
| −0.12 | 0.1227 | 0.0204 | 0.0009 |
| −0.10 | 0.0870 | 0.0151 | 0.0007 |
| −0.08 | 0.0567 | 0.0101 | 0.0005 |
| −0.06 | 0.0324 | 0.0059 | 0.0003 |
| −0.04 | 0.0146 | 0.0026 | 0.0002 |
| −0.02 | 0.0037 | 0.0007 | 0.0001 |
| 0.00 | 0.0000 | 0.0000 | 0.0000 |
| 0.02 | 0.0037 | 0.0007 | 0.0001 |
| 0.04 | 0.0146 | 0.0026 | 0.0002 |
| 0.06 | 0.0324 | 0.0059 | 0.0003 |
| 0.08 | 0.0567 | 0.0101 | 0.0005 |
| 0.10 | 0.0870 | 0.0151 | 0.0007 |
| 0.12 | 0.1227 | 0.0204 | 0.0009 |
| 0.14 | 0.1630 | 0.0243 | 0.0010 |
| 0.16 | 0.2067 | 0.0242 | 0.0010 |
| 0.18 | 0.2525 | 0.0201 | 0.0010 |
| 0.20 | 0.2989 | 0.0147 | 0.0009 |
| 0.22 | 0.3441 | 0.0098 | 0.0007 |
| 0.24 | 0.3867 | 0.0058 | 0.0005 |

Its rises and masses are found in the same way.

| Along | Rise (meV) | Mass (mₑ) |
| --- | --- | --- |
| [−1 0 0] | 14.60 | 0.42 |
| [0 0 1] | 2.60 | 2.3 |
| (0.00, −0.95, −0.31) | 0.20 | flat |

#### Effective masses

The mass that counts for conduction averages over every valley and band that the carriers occupy. With one time τ between collisions, σ = ne²τ/m, so the calculated σ/τ and n give the tensor 1/m without any knowledge of τ.

For holes at 300 K, BoltzTraP2 returned these densities and conductivities, with σ/τ in 10¹⁶ S/(m s):

| Fermi level into the band (eV) | Holes per cm³ | xx | xy | xz | yy | yz | zz |
| --- | --- | --- | --- | --- | --- | --- | --- |
| −0.260 | 1.01×10¹⁶ | 0.0082 | 0.0000 | 0.0000 | 0.0001 | 0.0000 | 0.0001 |
| −0.240 | 2.18×10¹⁶ | 0.0178 | 0.0000 | 0.0000 | 0.0003 | −0.0001 | 0.0002 |
| −0.220 | 4.72×10¹⁶ | 0.0387 | 0.0000 | 0.0000 | 0.0007 | −0.0002 | 0.0004 |
| −0.200 | 1.02×10¹⁷ | 0.0838 | 0.0000 | 0.0001 | 0.0015 | −0.0003 | 0.0008 |
| −0.180 | 2.22×10¹⁷ | 0.1816 | 0.0001 | 0.0002 | 0.0033 | −0.0007 | 0.0018 |
| −0.160 | 4.81×10¹⁷ | 0.3933 | 0.0002 | 0.0005 | 0.0071 | −0.0016 | 0.0039 |
| −0.140 | 1.04×10¹⁸ | 0.8513 | 0.0005 | 0.0010 | 0.0154 | −0.0034 | 0.0084 |
| −0.120 | 2.25×10¹⁸ | 1.8390 | 0.0010 | 0.0022 | 0.0332 | −0.0072 | 0.0182 |
| −0.100 | 4.85×10¹⁸ | 3.9571 | 0.0022 | 0.0048 | 0.0715 | −0.0153 | 0.0391 |
| −0.080 | 1.04×10¹⁹ | 8.4443 | 0.0047 | 0.0102 | 0.1526 | −0.0318 | 0.0836 |
| −0.060 | 2.20×10¹⁹ | 17.7126 | 0.0100 | 0.0213 | 0.3202 | −0.0630 | 0.1757 |
| −0.040 | 4.53×10¹⁹ | 35.9203 | 0.0206 | 0.0429 | 0.6513 | −0.1133 | 0.3589 |
| −0.020 | 8.95×10¹⁹ | 68.5955 | 0.0404 | 0.0809 | 1.2598 | −0.1695 | 0.7018 |

Between those rows, the 1.0×10¹⁷ holes per cm³ of a net doping of 10¹⁷ have this σ/τ, in the same unit:

```
    0.081883     0.000045     0.000099
    0.000045     0.001480    -0.000324
    0.000099    -0.000324     0.000810
```

Dividing by ne²/mₑ = 0.2818, also in that unit, gives 1/m in 1/mₑ:

```
    0.29058     0.00016     0.00035
    0.00016     0.00525    -0.00115
    0.00035    -0.00115     0.00287
```

Its principal masses are 3.4 along [1 0 0], over 30 along [0 2 −1] and over 30 along (0.00, 0.37, 0.93). The conductivity mass of grains side by side is their harmonic mean, 10.0 mₑ. The Fermi level lies 0.201 eV from the edge, inside the gap, where one parabolic band of free electrons would hold 1.07×10¹⁶ per cm³. The density-of-states mass is therefore (1.00×10¹⁷/1.07×10¹⁶)^(2/3) = 4.44 mₑ.

With four different tenths of the k-points left out of the fit, though never the two at the edges, the conductivity mass is 10.15, 10.04, 10.20 and 10.04. Its largest change, 0.15 mₑ, is taken as the error from the sampling.

For electrons at 300 K, BoltzTraP2 returned these densities and conductivities, with σ/τ in 10¹⁶ S/(m s):

| Fermi level into the band (eV) | Electrons per cm³ | xx | xy | xz | yy | yz | zz |
| --- | --- | --- | --- | --- | --- | --- | --- |
| −0.220 | 1.14×10¹⁶ | 0.0742 | 0.0000 | 0.0002 | 0.0006 | −0.0018 | 0.0054 |
| −0.200 | 2.47×10¹⁶ | 0.1608 | 0.0001 | 0.0004 | 0.0013 | −0.0039 | 0.0118 |
| −0.180 | 5.36×10¹⁶ | 0.3484 | 0.0001 | 0.0008 | 0.0028 | −0.0084 | 0.0256 |
| −0.160 | 1.16×10¹⁷ | 0.7547 | 0.0003 | 0.0017 | 0.0060 | −0.0181 | 0.0554 |
| −0.140 | 2.51×10¹⁷ | 1.6341 | 0.0006 | 0.0037 | 0.0131 | −0.0392 | 0.1198 |
| −0.120 | 5.43×10¹⁷ | 3.5329 | 0.0013 | 0.0079 | 0.0282 | −0.0846 | 0.2587 |
| −0.100 | 1.17×10¹⁸ | 7.6154 | 0.0028 | 0.0170 | 0.0607 | −0.1821 | 0.5566 |
| −0.080 | 2.51×10¹⁸ | 16.3120 | 0.0060 | 0.0363 | 0.1296 | −0.3884 | 1.1873 |
| −0.060 | 5.31×10¹⁸ | 34.4836 | 0.0128 | 0.0762 | 0.2715 | −0.8139 | 2.4883 |
| −0.040 | 1.09×10¹⁹ | 71.0247 | 0.0272 | 0.1546 | 0.5497 | −1.6478 | 5.0377 |
| −0.020 | 2.15×10¹⁹ | 139.5330 | 0.0561 | 0.2952 | 1.0472 | −3.1380 | 9.5950 |
| 0.000 | 3.94×10¹⁹ | 254.5070 | 0.1103 | 0.5139 | 1.8232 | −5.4596 | 16.6956 |
| +0.020 | 6.57×10¹⁹ | 422.0250 | 0.1996 | 0.8006 | 2.8649 | −8.5681 | 26.2054 |
| +0.040 | 9.97×10¹⁹ | 634.7720 | 0.3250 | 1.1278 | 4.1096 | −12.2739 | 37.5437 |

Between those rows, the 1.0×10¹⁷ electrons per cm³ of a net doping of 10¹⁷ have this σ/τ, in the same unit:

```
    0.6503     0.0002     0.0015
    0.0002     0.0052    -0.0156
    0.0015    -0.0156     0.0477
```

Dividing by ne²/mₑ = 0.2818, also in that unit, gives 1/m in 1/mₑ:

```
    2.308     0.001     0.005
    0.001     0.018    -0.055
    0.005    -0.055     0.169
```

Its principal masses are 0.43 along [1 0 0], 5.3 along [0 0 1] and over 30 along (0.00, 0.95, 0.31). The conductivity mass of grains side by side is their harmonic mean, 1.20 mₑ. The Fermi level lies 0.164 eV from the edge, inside the gap, where one parabolic band of free electrons would hold 4.43×10¹⁶ per cm³. The density-of-states mass is therefore (1.00×10¹⁷/4.43×10¹⁶)^(2/3) = 1.72 mₑ.

With four different tenths of the k-points left out of the fit, though never the two at the edges, the conductivity mass is 1.202, 1.201, 1.202 and 1.200. Its largest change, 0.0019 mₑ, is taken as the error from the sampling. BoltzTraP2's four fits and sums, for both carriers, took 34 s on 4 CPUs (AMD EPYC).

Hotter carriers reach further from the edge, where a band is no longer a parabola and other valleys begin:

| Carriers | T (K) | Lightest | Middle | Heaviest | Conductivity mass | Density-of-states mass |
| --- | --- | --- | --- | --- | --- | --- |
| holes | 300 | 3.44 | over 30 | over 30 | 10.0 | 4.44 |
| holes | 600 | 5.31 | over 30 | over 30 | 15.1 | 3.90 |
| holes | 900 | 7.76 | over 30 | over 30 | 21.5 | 3.95 |
| electrons | 300 | 0.433 | 5.34 | over 30 | 1.20 | 1.72 |
| electrons | 600 | 0.456 | 7.61 | over 30 | 1.29 | 1.38 |
| electrons | 900 | 0.490 | 10.4 | over 30 | 1.40 | 1.24 |

#### The undoped crystal

A band holds carriers as N = 2(m kT/2πħ²)^(3/2) levels at its edge would, with m the density-of-states mass above. Heat then excites nᵢ = √(N_c N_v) exp(−E_g/2kT) of each kind. The gap is 3.464 eV, as these bands have it, with no hybrid's correction, which may make nᵢ too high, and is kept at its value for atoms at rest.

| T (K) | N_c (per cm³) | N_v (per cm³) | E_g/2kT | nᵢ (per cm³) | Fermi level above the valence top (eV) |
| --- | --- | --- | --- | --- | --- |
| 300 | 5.66×10¹⁹ | 2.34×10²⁰ | 66.99 | 9.30×10⁻¹⁰ | 1.750 |
| 600 | 1.16×10²⁰ | 5.47×10²⁰ | 33.49 | 7.15×10⁵ | 1.772 |
| 900 | 1.80×10²⁰ | 1.02×10²¹ | 22.33 | 8.61×10¹⁰ | 1.799 |

### The polymorph's means

Each ordering counts by the share that it stands for at 300 K, among those that have the value.

| Ordering | Share | Holes' mass | Electrons' mass |
| --- | --- | --- | --- |
| F1-1 | 0.408 | 10.2 | 1.25 |
| F1-39 | 0.592 | 10.0 | 1.20 |
| Mean | 1.000 | 10.1 | 1.22 |

#### Limits

A mass's error bar is its largest change when a tenth of the k-points is left out of the fit. That covers the sampling alone, and not the functional or the model. Along [0 2 −1] and [0 1 2] the electrons' mass is over 3, so their motion that way would be by hopping, and band transport's values along it aren't to be believed. Spin–orbit coupling is left out of F1-1 and F1-39, though heavy elements make up much of a band edge in the run that relaxed the cell, so that side's mass is uncertain. The 4f electrons are held in the core, so their levels and moments, which may trap or scatter carriers, are left out. No Boltzmann mobility of F1-1 is given for holes. The holes' conductivity mass is over 3 electron masses, so they would go only about an atomic spacing between collisions, and band transport doesn't describe them. No Boltzmann mobility of F1-1 is given for electrons. It would need the static permittivity and the elastic constants of this cell from DFT. Whether the crystal can be doped is a question for its defects.

## Thermoelectric transport

The bands are VASP's, in r²SCAN, with a Hubbard U where the polymorph has one.

### Thermoelectric transport in DyZnBi2Cl11 (F1)

The values are means over the orderings F1-1 (41%) and F1-39 (59%), by the shares that they stand for at 300 K. Each is treated as a perfect crystal, so the scattering by disorder among them is left out. The bands, and any rates of scattering, are those of the calculation of the carriers.

### Ordering F1-1

#### From the bands alone

The Seebeck coefficient S is the mean entropy that a carrier takes with it, over its charge. It depends on how the time between collisions changes with energy, and not on its size, so with few carriers, all of one kind, the bands nearly settle it. Rigid bands are filled to each doping. Two simple models show how much it hangs on the scattering: one time for all carriers, and a rate in proportion to the density of states, as sound waves give. σ/τ is the conductivity for each second of that one time. A mean S is tr(σS)/tr σ, in which each direction counts by its conductivity, so off-diagonal terms can put it outside the three entries shown. The second model's rate can turn the sign of S, which is that model's doing and no prediction. Where heat excites about as many carriers as the doping gives, electrons and holes cancel in S, which then hangs on the gap and on the ratio of their times.

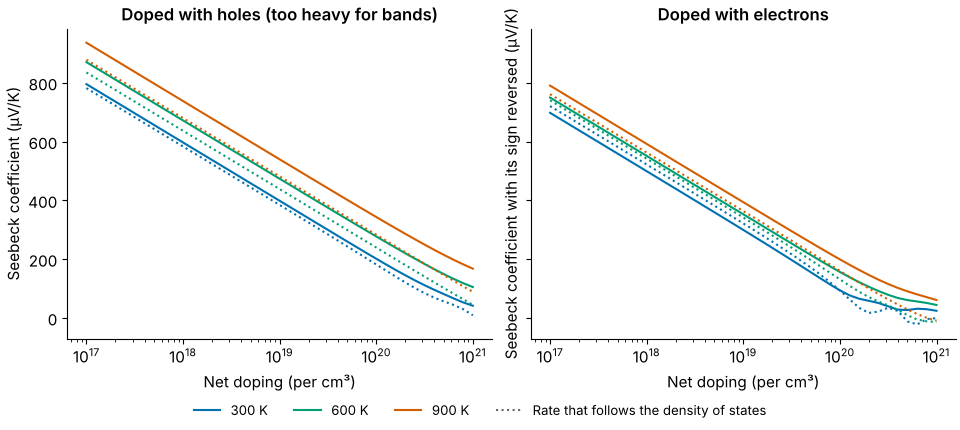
The Seebeck coefficient of ordering F1-1 of DyZnBi2Cl11 (F1) from its bands alone, for grains side by side. Solid lines give every carrier the same time between collisions, and dotted ones a rate of scattering in proportion to the density of states. Where the carriers are too heavy for bands, the values are only formal.

With holes, which are too heavy for band transport, so that these are formal values, BoltzTraP2's sums give the following, with S in μV/K:

| T (K) | Net doping per cm³ | Fermi level into the band (eV) | S xx | S yy | S zz | Mean S | Mean S in the second model | σ/τ (S/(m s)) |
| --- | --- | --- | --- | --- | --- | --- | --- | --- |
| 300 | 10¹⁷ | −0.198 | +796 | +818 | +777 | +795 | +782 | 2.76×10¹⁴ |
| 300 | 3×10¹⁷ | −0.169 | +702 | +724 | +682 | +701 | +687 | 8.29×10¹⁴ |
| 300 | 10¹⁸ | −0.138 | +598 | +620 | +578 | +597 | +583 | 2.76×10¹⁵ |
| 300 | 3×10¹⁸ | −0.110 | +503 | +526 | +484 | +502 | +489 | 8.28×10¹⁵ |
| 300 | 10¹⁹ | −0.078 | +399 | +424 | +382 | +399 | +384 | 2.75×10¹⁶ |
| 300 | 3×10¹⁹ | −0.048 | +305 | +335 | +291 | +304 | +289 | 8.13×10¹⁶ |
| 300 | 10²⁰ | −0.012 | +201 | +251 | +204 | +201 | +182 | 2.58×10¹⁷ |
| 300 | 3×10²⁰ | +0.030 | +114 | +203 | +164 | +115 | +88 | 6.69×10¹⁷ |
| 300 | 10²¹ | +0.110 | +35 | +160 | +204 | +41 | +9 | 1.52×10¹⁸ |
| 600 | 10¹⁷ | −0.438 | +866 | +977 | +997 | +870 | +835 | 1.87×10¹⁴ |
| 600 | 3×10¹⁷ | −0.381 | +771 | +882 | +902 | +776 | +740 | 5.60×10¹⁴ |
| 600 | 10¹⁸ | −0.319 | +667 | +778 | +799 | +672 | +637 | 1.87×10¹⁵ |
| 600 | 3×10¹⁸ | −0.262 | +573 | +684 | +704 | +577 | +542 | 5.59×10¹⁵ |
| 600 | 10¹⁹ | −0.199 | +469 | +580 | +601 | +474 | +438 | 1.86×10¹⁶ |
| 600 | 3×10¹⁹ | −0.141 | +375 | +487 | +509 | +379 | +343 | 5.52×10¹⁶ |
| 600 | 10²⁰ | −0.076 | +272 | +387 | +412 | +277 | +240 | 1.78×10¹⁷ |
| 600 | 3×10²⁰ | −0.009 | +182 | +299 | +332 | +188 | +145 | 4.91×10¹⁷ |
| 600 | 10²¹ | +0.083 | +96 | +197 | +241 | +105 | +45 | 1.26×10¹⁸ |
| 900 | 10¹⁷ | −0.705 | +930 | +1023 | +1052 | +936 | +878 | 1.31×10¹⁴ |
| 900 | 3×10¹⁷ | −0.620 | +835 | +928 | +957 | +842 | +784 | 3.94×10¹⁴ |
| 900 | 10¹⁸ | −0.527 | +731 | +824 | +853 | +738 | +680 | 1.31×10¹⁵ |
| 900 | 3×10¹⁸ | −0.442 | +637 | +730 | +758 | +643 | +585 | 3.93×10¹⁵ |
| 900 | 10¹⁹ | −0.348 | +533 | +626 | +655 | +540 | +482 | 1.31×10¹⁶ |
| 900 | 3×10¹⁹ | −0.262 | +439 | +531 | +560 | +445 | +387 | 3.90×10¹⁶ |
| 900 | 10²⁰ | −0.167 | +337 | +428 | +457 | +343 | +283 | 1.27×10¹⁷ |
| 900 | 3×10²⁰ | −0.075 | +247 | +334 | +363 | +254 | +189 | 3.61×10¹⁷ |
| 900 | 10²¹ | +0.038 | +160 | +230 | +258 | +168 | +89 | 1.01×10¹⁸ |

With four different tenths of the k-points left out of the fit, the mean S at 300 K and 10¹⁹ holes per cm³ is +399.2, +398.6, +397.5 and +398.6.

With electrons, BoltzTraP2's sums give the following, with S in μV/K:

| T (K) | Net doping per cm³ | Fermi level into the band (eV) | S xx | S yy | S zz | Mean S | Mean S in the second model | σ/τ (S/(m s)) |
| --- | --- | --- | --- | --- | --- | --- | --- | --- |
| 300 | 10¹⁷ | −0.164 | −699 | −616 | −611 | −698 | −721 | 2.25×10¹⁵ |
| 300 | 3×10¹⁷ | −0.135 | −604 | −521 | −516 | −603 | −626 | 6.75×10¹⁵ |
| 300 | 10¹⁸ | −0.104 | −500 | −417 | −412 | −499 | −522 | 2.25×10¹⁶ |
| 300 | 3×10¹⁸ | −0.075 | −405 | −322 | −317 | −404 | −427 | 6.74×10¹⁶ |
| 300 | 10¹⁹ | −0.042 | −300 | −216 | −210 | −299 | −322 | 2.24×10¹⁷ |
| 300 | 3×10¹⁹ | −0.008 | −203 | −116 | −109 | −202 | −222 | 6.68×10¹⁷ |
| 300 | 10²⁰ | +0.049 | −94 | −23 | −6 | −94 | −93 | 2.16×10¹⁸ |
| 300 | 3×10²⁰ | +0.165 | −42 | +3 | −1 | −42 | −33 | 5.83×10¹⁸ |
| 300 | 10²¹ | +0.396 | −24 | −51 | +24 | −24 | +1 | 1.47×10¹⁹ |
| 600 | 10¹⁷ | −0.358 | −750 | −674 | −669 | −750 | −740 | 2.12×10¹⁵ |
| 600 | 3×10¹⁷ | −0.301 | −656 | −579 | −574 | −655 | −645 | 6.37×10¹⁵ |
| 600 | 10¹⁸ | −0.238 | −552 | −475 | −471 | −551 | −542 | 2.12×10¹⁶ |
| 600 | 3×10¹⁸ | −0.181 | −457 | −381 | −376 | −457 | −447 | 6.36×10¹⁶ |
| 600 | 10¹⁹ | −0.117 | −353 | −277 | −272 | −353 | −342 | 2.12×10¹⁷ |
| 600 | 3×10¹⁹ | −0.054 | −258 | −183 | −179 | −258 | −244 | 6.30×10¹⁷ |
| 600 | 10²⁰ | +0.031 | −157 | −90 | −92 | −156 | −131 | 2.04×10¹⁸ |
| 600 | 3×10²⁰ | +0.157 | −82 | −22 | −84 | −81 | −45 | 5.57×10¹⁸ |
| 600 | 10²¹ | +0.381 | −44 | −43 | −18 | −44 | +14 | 1.39×10¹⁹ |
| 900 | 10¹⁷ | −0.568 | −791 | −716 | −729 | −790 | −761 | 1.97×10¹⁵ |
| 900 | 3×10¹⁷ | −0.483 | −696 | −622 | −634 | −696 | −666 | 5.92×10¹⁵ |
| 900 | 10¹⁸ | −0.389 | −592 | −518 | −531 | −592 | −563 | 1.97×10¹⁶ |
| 900 | 3×10¹⁸ | −0.303 | −498 | −423 | −436 | −497 | −468 | 5.92×10¹⁶ |
| 900 | 10¹⁹ | −0.208 | −394 | −320 | −334 | −394 | −364 | 1.97×10¹⁷ |
| 900 | 3×10¹⁹ | −0.117 | −300 | −227 | −243 | −300 | −268 | 5.85×10¹⁷ |
| 900 | 10²⁰ | −0.005 | −199 | −129 | −157 | −199 | −161 | 1.90×10¹⁸ |
| 900 | 3×10²⁰ | +0.135 | −119 | −54 | −117 | −119 | −67 | 5.19×10¹⁸ |
| 900 | 10²¹ | +0.357 | −61 | −43 | −58 | −61 | +9 | 1.29×10¹⁹ |

With four different tenths of the k-points left out of the fit, the mean S at 300 K and 10¹⁹ electrons per cm³ is −299.6, −299.5, −299.5 and −299.5.

### Ordering F1-39

#### From the bands alone

The Seebeck coefficient S is the mean entropy that a carrier takes with it, over its charge. It depends on how the time between collisions changes with energy, and not on its size, so with few carriers, all of one kind, the bands nearly settle it. Rigid bands are filled to each doping. Two simple models show how much it hangs on the scattering: one time for all carriers, and a rate in proportion to the density of states, as sound waves give. σ/τ is the conductivity for each second of that one time. A mean S is tr(σS)/tr σ, in which each direction counts by its conductivity, so off-diagonal terms can put it outside the three entries shown. The second model's rate can turn the sign of S, which is that model's doing and no prediction. Where heat excites about as many carriers as the doping gives, electrons and holes cancel in S, which then hangs on the gap and on the ratio of their times.

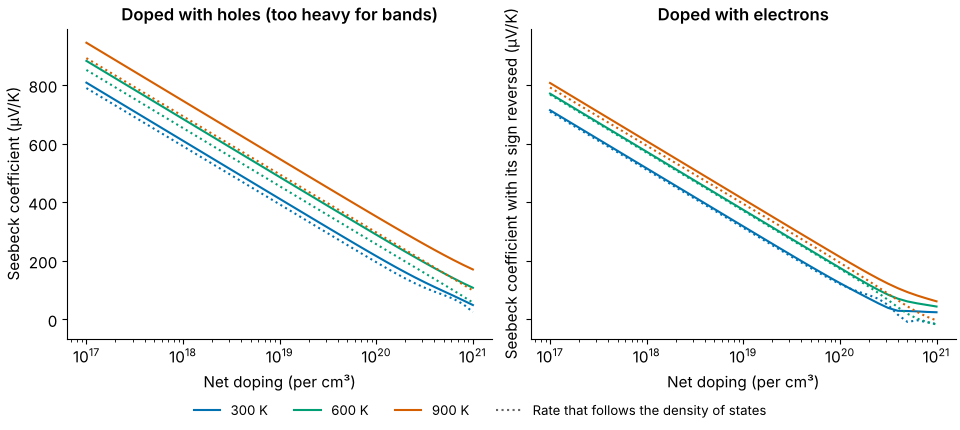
The Seebeck coefficient of ordering F1-39 of DyZnBi2Cl11 (F1) from its bands alone, for grains side by side. Solid lines give every carrier the same time between collisions, and dotted ones a rate of scattering in proportion to the density of states. Where the carriers are too heavy for bands, the values are only formal.

With holes, which are too heavy for band transport, so that these are formal values, BoltzTraP2's sums give the following, with S in μV/K:

| T (K) | Net doping per cm³ | Fermi level into the band (eV) | S xx | S yy | S zz | Mean S | Mean S in the second model | σ/τ (S/(m s)) |
| --- | --- | --- | --- | --- | --- | --- | --- | --- |
| 300 | 10¹⁷ | −0.201 | +807 | +863 | +891 | +809 | +790 | 2.81×10¹⁴ |
| 300 | 3×10¹⁷ | −0.172 | +713 | +769 | +796 | +714 | +695 | 8.42×10¹⁴ |
| 300 | 10¹⁸ | −0.141 | +609 | +665 | +692 | +610 | +592 | 2.80×10¹⁵ |
| 300 | 3×10¹⁸ | −0.113 | +514 | +570 | +598 | +515 | +497 | 8.40×10¹⁵ |
| 300 | 10¹⁹ | −0.081 | +411 | +467 | +495 | +412 | +393 | 2.79×10¹⁶ |
| 300 | 3×10¹⁹ | −0.052 | +316 | +374 | +402 | +318 | +298 | 8.24×10¹⁶ |
| 300 | 10²⁰ | −0.016 | +214 | +274 | +306 | +216 | +195 | 2.61×10¹⁷ |
| 300 | 3×10²⁰ | +0.023 | +128 | +197 | +226 | +131 | +112 | 6.81×10¹⁷ |
| 300 | 10²¹ | +0.097 | +42 | +167 | +133 | +49 | +25 | 1.70×10¹⁸ |
| 600 | 10¹⁷ | −0.445 | +878 | +971 | +987 | +883 | +852 | 1.87×10¹⁴ |
| 600 | 3×10¹⁷ | −0.388 | +783 | +876 | +892 | +788 | +757 | 5.60×10¹⁴ |
| 600 | 10¹⁸ | −0.326 | +679 | +773 | +788 | +685 | +653 | 1.87×10¹⁵ |
| 600 | 3×10¹⁸ | −0.269 | +585 | +678 | +693 | +590 | +559 | 5.59×10¹⁵ |
| 600 | 10¹⁹ | −0.206 | +481 | +574 | +590 | +486 | +455 | 1.86×10¹⁶ |
| 600 | 3×10¹⁹ | −0.149 | +387 | +480 | +495 | +392 | +360 | 5.54×10¹⁶ |
| 600 | 10²⁰ | −0.084 | +284 | +378 | +392 | +289 | +257 | 1.80×10¹⁷ |
| 600 | 3×10²⁰ | −0.019 | +192 | +285 | +298 | +198 | +163 | 5.00×10¹⁷ |
| 600 | 10²¹ | +0.070 | +101 | +179 | +192 | +108 | +58 | 1.32×10¹⁸ |
| 900 | 10¹⁷ | −0.716 | +940 | +1000 | +1022 | +945 | +892 | 1.31×10¹⁴ |
| 900 | 3×10¹⁷ | −0.631 | +845 | +906 | +928 | +850 | +798 | 3.93×10¹⁴ |
| 900 | 10¹⁸ | −0.537 | +741 | +802 | +824 | +746 | +694 | 1.31×10¹⁵ |
| 900 | 3×10¹⁸ | −0.452 | +647 | +707 | +729 | +652 | +599 | 3.93×10¹⁵ |
| 900 | 10¹⁹ | −0.359 | +543 | +603 | +626 | +548 | +495 | 1.31×10¹⁶ |
| 900 | 3×10¹⁹ | −0.273 | +449 | +509 | +531 | +454 | +401 | 3.90×10¹⁶ |
| 900 | 10²⁰ | −0.178 | +346 | +405 | +427 | +351 | +297 | 1.28×10¹⁷ |
| 900 | 3×10²⁰ | −0.087 | +255 | +310 | +332 | +260 | +202 | 3.64×10¹⁷ |
| 900 | 10²¹ | +0.024 | +166 | +203 | +228 | +171 | +99 | 1.04×10¹⁸ |

With four different tenths of the k-points left out of the fit, the mean S at 300 K and 10¹⁹ holes per cm³ is +412.3, +411.8, +407.4 and +411.8.

With electrons, BoltzTraP2's sums give the following, with S in μV/K:

| T (K) | Net doping per cm³ | Fermi level into the band (eV) | S xx | S yy | S zz | Mean S | Mean S in the second model | σ/τ (S/(m s)) |
| --- | --- | --- | --- | --- | --- | --- | --- | --- |
| 300 | 10¹⁷ | −0.164 | −717 | −700 | −687 | −714 | −709 | 2.34×10¹⁵ |
| 300 | 3×10¹⁷ | −0.135 | −622 | −606 | −593 | −620 | −615 | 7.03×10¹⁵ |
| 300 | 10¹⁸ | −0.104 | −519 | −502 | −489 | −516 | −511 | 2.34×10¹⁶ |
| 300 | 3×10¹⁸ | −0.075 | −424 | −408 | −395 | −421 | −416 | 7.02×10¹⁶ |
| 300 | 10¹⁹ | −0.043 | −320 | −307 | −291 | −318 | −313 | 2.33×10¹⁷ |
| 300 | 3×10¹⁹ | −0.009 | −226 | −218 | −199 | −224 | −219 | 6.95×10¹⁷ |
| 300 | 10²⁰ | +0.040 | −126 | −112 | −102 | −124 | −121 | 2.26×10¹⁸ |
| 300 | 3×10²⁰ | +0.132 | −45 | −24 | +7 | −43 | −55 | 6.14×10¹⁸ |
| 300 | 10²¹ | +0.363 | −25 | −61 | +5 | −25 | +16 | 1.49×10¹⁹ |
| 600 | 10¹⁷ | −0.365 | −774 | −774 | −730 | −771 | −768 | 2.18×10¹⁵ |
| 600 | 3×10¹⁷ | −0.308 | −679 | −679 | −636 | −676 | −673 | 6.55×10¹⁵ |
| 600 | 10¹⁸ | −0.245 | −575 | −575 | −532 | −573 | −569 | 2.18×10¹⁶ |
| 600 | 3×10¹⁸ | −0.188 | −481 | −481 | −437 | −478 | −475 | 6.54×10¹⁶ |
| 600 | 10¹⁹ | −0.124 | −377 | −378 | −333 | −374 | −371 | 2.18×10¹⁷ |
| 600 | 3×10¹⁹ | −0.063 | −282 | −284 | −237 | −280 | −276 | 6.49×10¹⁷ |
| 600 | 10²⁰ | +0.016 | −179 | −188 | −128 | −176 | −173 | 2.11×10¹⁸ |
| 600 | 3×10²⁰ | +0.127 | −90 | −151 | −21 | −88 | −72 | 5.79×10¹⁸ |
| 600 | 10²¹ | +0.343 | −45 | −103 | +13 | −44 | +17 | 1.41×10¹⁹ |
| 900 | 10¹⁷ | −0.581 | −810 | −866 | −752 | −807 | −792 | 2.01×10¹⁵ |
| 900 | 3×10¹⁷ | −0.496 | −715 | −771 | −658 | −713 | −697 | 6.02×10¹⁵ |
| 900 | 10¹⁸ | −0.403 | −612 | −667 | −554 | −609 | −594 | 2.01×10¹⁶ |
| 900 | 3×10¹⁸ | −0.317 | −517 | −573 | −459 | −514 | −499 | 6.01×10¹⁶ |
| 900 | 10¹⁹ | −0.222 | −413 | −470 | −355 | −411 | −395 | 2.00×10¹⁷ |
| 900 | 3×10¹⁹ | −0.133 | −319 | −379 | −259 | −316 | −300 | 5.96×10¹⁷ |
| 900 | 10²⁰ | −0.024 | −216 | −287 | −152 | −213 | −194 | 1.93×10¹⁸ |
| 900 | 3×10²⁰ | +0.105 | −128 | −228 | −52 | −126 | −92 | 5.33×10¹⁸ |
| 900 | 10²¹ | +0.319 | −63 | −146 | +10 | −62 | +3 | 1.31×10¹⁹ |

With four different tenths of the k-points left out of the fit, the mean S at 300 K and 10¹⁹ electrons per cm³ is −317.5, −317.7, −317.7 and −317.6.

#### Limits

The error bar on a Seebeck coefficient from the bands alone is its largest change when a tenth of the k-points is left out of the fit. That covers the sampling alone, and not the functional or the model. Along [0 2 −1] and [0 1 2] the electrons' mass is over 3, so their motion that way would be by hopping, and band transport's values along it aren't to be believed. Spin–orbit coupling is left out of F1-1 and F1-39, though heavy elements make up much of a band edge in the run that relaxed the cell, so that side's mass is uncertain. The 4f electrons are held in the core, so their levels and moments, which may trap or scatter carriers, are left out. No power factor of F1-1 is given for holes. The holes' conductivity mass is over 3 electron masses, so they would go only about an atomic spacing between collisions, and band transport doesn't describe them. No power factor of F1-1 is given for electrons. It would need the static permittivity and the elastic constants of this cell from DFT. The holes are so heavy that they may hop, and the Seebeck coefficient of a band then doesn't apply. The bands are taken as rigid, and as they are at 0 K. Whether the crystal can be doped so far, or survives these temperatures, isn't decided here.
